# Simulated properties of ScTl8FeBr12Cl2, polymorph S1031

The nominal charges in ScTl8FeBr12Cl2 are Sc +3, Tl +1, Fe +3, Br -1 and Cl -1. A structure search gave the polymorphs and their orderings their names. “The learned potential” is the interatomic potential of that search. Our DFT code, like VASP, is a plane-wave DFT code. r²SCAN+EpsX is a hybrid whose share of exact exchange is set by the crystal's calculated ε∞. These logs supplement a report on the compound, whose other calculations supply the inputs that aren't derived here.

S812, an ordered state of polymorph S1031, as relaxed in r²SCAN+rVV10 with no U, in fractional coordinates:
P1; a 8.629, b 9.089, c 9.672, α 100.1, β 98.6, γ 94.3
Sc 0.154 0.307 0.284
Tl 0.700 0.028 0.997
Tl 0.296 0.970 0.999
Tl 0.413 0.729 0.465
Tl 0.580 0.267 0.537
Tl 0.098 0.151 0.649
Tl 0.734 0.485 0.044
Tl 0.906 0.849 0.347
Tl 0.269 0.524 0.957
Fe 0.844 0.702 0.718
Br 0.871 0.211 0.328
Br 0.745 0.583 0.466
Br 0.447 0.228 0.824
Br 0.952 0.793 0.991
Br 0.249 0.040 0.338
Br 0.755 0.958 0.664
Br 0.117 0.783 0.675
Br 0.434 0.347 0.210
Br 0.573 0.659 0.789
Br 0.045 0.207 0.004
Br 0.907 0.441 0.759
Br 0.551 0.779 0.179
Cl 0.095 0.559 0.242
Cl 0.253 0.417 0.532
Sc has 6 Br/Cl at 2.43–2.73 Å; Tl has 7 or 8 Br/Cl at 3.14–3.84 Å (uncounted ones from 3.93); Fe has 6 Br at 2.48–2.64 Å.
By those neighbours, no two Sc share an anion; the Tl polyhedra share corners, edges and faces with one another and form a three-dimensional network; no two Fe share an anion. All the bonds between cations and anions together form a three-dimensional network.

A calculation below may use another cell or other axes, or relax the structure again.

## Magnetism of ScTl8FeBr12Cl2, polymorph S1031

These runs look for the magnetic ground state. They fix a Hubbard U, try several fillings of the open shells, and go on to compare spin orders where there are any to compare.

Starting structure, polymorph S1031 (state S812), as r²SCAN+rVV10 relaxed it
atoms  volume (Å³ an atom)
24     30.604

Our DFT code, linear response in r²SCAN+U, polymorph S1031, in a first state, with U in = Fe 4.0 eV, cell repeated 1×1×1
Crystal: 24 atoms, lattice volume = 734.507 Å³
Fe (atom 3 and its equivalents): n₀ = 5.9425, χ₀ = -0.3148 eV⁻¹, χ = -0.1365 eV⁻¹, U = 4.152 eV

Our DFT code, linear response in r²SCAN+U, polymorph S1031, in the lowest state of the search below, with U in = Fe 4.15 eV, cell repeated 1×1×1
Crystal: 24 atoms, lattice volume = 734.507 Å³
Fe (atom 3 and its equivalents): n₀ = 5.9389, χ₀ = -0.3118 eV⁻¹, χ = -0.1360 eV⁻¹, U = 4.147 eV

U by element, polymorph S1031. The U used comes from the state before the last search, as the mean over that element's sites, and the last column is how far it moves when recalculated in that search's lowest state
element  U used (eV)  from             change (eV)
Fe       4.15         linear response  0.0

Occupation-matrix control in r²SCAN+U, polymorph S1031, Fe with 5 electrons: 5 of 5 starts converged (the shell has 1 high-spin filling), and the lowest 5 are listed
start                        above lowest (eV an ion)  gap (eV)  moments (μB)
↑ z2 xz yz x2-y2 xy, ↓ none  0.0000                    1.47      Fe +4.02 Br |m| 0.00 to 0.11
↑ z2 xz yz xy, ↓ yz          0.5152                    0.04      Fe +3.51
↑ z2 xz yz xy, ↓ xy          0.5263                    0.00      Fe +3.51
↑ xz yz xy, ↓ xz yz          2.0264                    0.68      Fe +0.92
↑ xz yz xy, ↓ yz xy          2.0571                    0.76      Fe +0.98

Our DFT code, U-ramping in r²SCAN+U, polymorph S1031 (some columns)
ramp step   1: up U = 0.0000 eV  F+E_penalty+E_count = -134003.99435820 eV  (n_scf = 20, accepted)
ramp step   2: up U = 0.2500 eV  F+E_penalty+E_count = -134003.89486420 eV  (n_scf = 11, accepted)
ramp step   3: up U = 0.5000 eV  F+E_penalty+E_count = -134003.79660432 eV  (n_scf = 11, accepted)
ramp step   4: up U = 1.0000 eV  F+E_penalty+E_count = -134003.60381511 eV  (n_scf = 12, accepted)
ramp step   5: up U = 1.5000 eV  F+E_penalty+E_count = -134003.41599916 eV  (n_scf = 12, accepted)
ramp step   6: up U = 2.2500 eV  F+E_penalty+E_count = -134003.14341248 eV  (n_scf = 12, accepted)
ramp step   7: up U = 3.0000 eV  F+E_penalty+E_count = -134002.88122580 eV  (n_scf = 12, accepted)
ramp step   8: up U = 3.7500 eV  F+E_penalty+E_count = -134002.62851563 eV  (n_scf = 12, accepted)
ramp step   9: up U = 4.1500 eV  F+E_penalty+E_count = -134002.49724026 eV  (n_scf = 11, accepted)

The routes to the ground state at that U, polymorph S1031. Each is named for its start, which the run is free to leave. The fillings tried have the nominal charge's count of electrons, or one within an electron of it. Where none of them beat the state that the search began with, an element's lowest filling is that state's
route                          E (eV)         gap (eV)  moments (μB)
lowest of all                  -134002.49724  1.466     Fe +4.02 Br |m| 0.00 to 0.11
each element's lowest filling  -134002.49724  1.467     Fe +4.02 Br |m| 0.00 to 0.11
Our code's search              -134002.49724  1.466     Fe +4.02 Br |m| 0.00 to 0.11
U-ramping                      -134002.49724  1.466     Fe +4.02 Br |m| 0.00 to 0.11

The state that goes on, after relaxation of the cell and atoms in r²SCAN+U+D4, polymorph S1031
state      atoms  volume (Å³ an atom)  space group  E (eV)         gap (eV)  moments (μB)
filling 1  24     32.399               P1           -134005.13985  1.539     Fe +4.04 Br |m| 0.00 to 0.11

The primitive cell to which the supercells and wavevectors below refer, and its spins, polymorph S1031
a =   8.8609   0.0263  -0.0034  (Å; length 8.861)
b =  -0.7162   9.2108   0.0305  (Å; length 9.239)
c =  -1.5196  -1.7606   9.5198  (Å; length 9.800)
element  fractional position   moment (μB)
Fe       0.8455 0.7008 0.7177  +4.04

Collinear spin orders in r²SCAN+U, polymorph S1031: the lowest 14 of 18, each against parallel spins in its own supercell (rows of the matrix on the primitive cell)
supercell    spins  above parallel (meV a primitive cell)  gap (eV)
101/011/002  ud     -0.937                                 1.59
102/012/004  uudd   -0.914                                 1.58
110/020/001  ud     -0.896                                 1.58
100/011/002  ud     -0.615                                 1.58
110/030/001  uud    -0.591                                 1.57
100/012/004  uudd   -0.575                                 1.58
100/020/001  ud     -0.534                                 1.59
111/021/002  uudd   -0.511                                 1.56
110/021/002  udud   -0.508                                 1.56
103/013/004  uudd   -0.482                                 1.57
103/011/004  uudd   -0.459                                 1.58
130/040/001  uudd   -0.454                                 1.57
101/010/002  ud     -0.407                                 1.56
102/010/004  uudd   -0.384                                 1.54

The order that is called the lowest from here on, polymorph S1031
ud in 101/011/002

Heisenberg fit, E = −Σ J s·s′ over pairs of unit spins within 14.18 Å, polymorph S1031: 18 orders, rms energy 0.560 meV, rms miss of an order that is left out 0.026 meV
pair   distance (Å)  pairs a cell  J (meV)  error (meV)
Fe–Fe  8.86–8.86     1             -0.167   0.006
Fe–Fe  9.24–9.24     1             -0.266   0.006
Fe–Fe  9.80–9.80     1             -0.029   0.006
Fe–Fe  12.14–12.14   1             -0.014   0.006
Fe–Fe  12.31–12.32   2             0.000    0.004
Fe–Fe  13.27–13.27   1             0.005    0.005
Fe–Fe  13.82–13.82   1             -0.005   0.006

Our DFT code, HSE06, polymorph S1031, the lowest order, run in supercell 101/011/002
Crystal: 48 atoms, lattice volume = 1555.140 Å³
Magnetization: 0.0000 μB (229.0000 up, 229.0000 down)
Absolute magnetization: 10.1619 μB (∫|ρ↑−ρ↓|, with the PAW one-centre terms)
E sigma→0 (E₀):  -267604.899347 eV

Our DFT code, HSE06, polymorph S1031, a rival (uu in 101/011/002), run in supercell 101/011/002
Crystal: 48 atoms, lattice volume = 1555.140 Å³
Magnetization: 10.0000 μB (234.0000 up, 224.0000 down)
Absolute magnetization: 10.2114 μB (∫|ρ↑−ρ↓|, with the PAW one-centre terms)
E sigma→0 (E₀):  -267604.897447 eV

That rival above the lowest order, polymorph S1031. It is the closest among the orders that fit one supercell with the lowest, kept their moments before the hybrid and differ from it in the fitted pairs' alignments. The hybrid's difference is rounded to a hundredth of a meV
functional  meV a primitive cell
r²SCAN+U    0.937
HSE06       0.950
other orders that lie below that rival in r²SCAN+U and weren't run in HSE06: 17, the nearest within 0.023 meV of the lowest

Classical Monte Carlo on the fitted couplings, without anisotropy, polymorph S1031. The order parameter m is the root of the spins' share in their strongest wavevector, and the other columns are the largest cell's. χ is from the net moment's mean square with nothing subtracted, so in a cell with a net moment it grows with the cell
T (K)  m, 512 spins  m, 1200 spins  m, 3584 spins  C (k_B a spin)  χ (μB/T a spin)  net moment / saturation  wavevector
0.629  0.879         0.884          0.879          1.15            0.389            0.004                    0.5 0.5 0.5
0.834  0.838         0.839          0.838          1.19            0.404            0.005                    0.5 0.5 0.5
1.11   0.772         0.778          0.775          1.03            0.376            0.005                    0.5 0.5 0.5
1.47   0.670         0.674          0.672          1.10            0.374            0.006                    0.5 0.5 0.5
1.95   0.468         0.453          0.447          1.64            0.424            0.007                    0.5 0.5 0.5
2.41   0.276         0.194          0.128          1.11            0.464            0.009                    0.5 0.5 0.429
3.2    0.176         0.124          0.079          0.55            0.448            0.010                    0.5 0.5 0.429
4.25   0.145         0.103          0.065          0.28            0.458            0.011                    0.5 0.5 0.429

Peaks in that Monte Carlo, polymorph S1031
spins  peak of m's variance (K)  maximum of smoothed C (K)  its height (k_B a spin)
512    1.99                      2.09                       1.76
1200   2.01                      2                          1.94
3584   2.06                      2.09                       1.96
peak of m's variance for 8 sets of couplings drawn from the fit's errors, each cooled through half as many temperatures, 512 spins (K): 2.16, 1.18, 1.8, 2.11, 2.2, 2.11, 2.1, 2.02
their standard deviation (K): 0.34
m at the lowest temperature (0.0753 K), from the smallest cell to the largest: 0.986, 0.987, 0.987
the largest cell's strongest wavevector at the 48 temperatures below the peak: 0.5 0.5 0.5 at 48
its highest m there: 0.987

The lowest order after its own relaxation in r²SCAN+U+D4, polymorph S1031. A supercell has its own k-mesh, so this energy doesn't compare with the primitive cell's
state         atoms  volume (Å³ an atom)  space group  E (eV)         gap (eV)  moments (μB)
lowest order  48     32.597               P1           -268010.30891  1.586     Fe +4.04,-4.04 Br |m| 0.00 to 0.11



Our DFT code, the lowest of the runs with spin–orbit coupling, polymorph S1031. Fully relativistic potentials give this energy a zero of its own.
r²SCAN+U gives a shell that isn't half full too little orbital moment, in an f shell by several times, so its orbital and total moments here are unreliable
Magnetization: |M| = 0.0000 μB,  M = (+0.0000, -0.0000, +0.0000) μB
E sigma→0 (E₀):  -267388.376716 eV
--- Hubbard shell moments (per corrected site; Tr N in electrons; μ in μ_B) ---
  shell 0 (Fe): Tr N=5.9299  μ_S=(+1.1736, -3.5729, +1.4870)  μ_L=(+0.0214, -0.0644, +0.0267)  μ=(+1.1950, -3.6373, +1.5136)
  shell 1 (Fe): Tr N=5.9299  μ_S=(-1.1736, +3.5729, -1.4870)  μ_L=(-0.0214, +0.0644, -0.0267)  μ=(-1.1950, +3.6373, -1.5136)

Classical Monte Carlo on the fitted couplings, with an anisotropy of 0.0000, 0.1176, 0.1659 meV a spin (the principal values over the cell's 2 spins), polymorph S1031. The order parameter m is the root of the spins' share in their strongest wavevector, and the other columns are the largest cell's. χ is from the net moment's mean square with nothing subtracted, so in a cell with a net moment it grows with the cell
T (K)  m, 512 spins  m, 1200 spins  m, 3584 spins  C (k_B a spin)  χ (μB/T a spin)  net moment / saturation  wavevector
0.832  0.920         0.920          0.920          1.21            0.289            0.004                    0.5 0.5 0.5
1.1    0.890         0.889          0.889          1.08            0.32             0.005                    0.5 0.5 0.5
1.46   0.843         0.842          0.841          1.26            0.334            0.006                    0.5 0.5 0.5
1.94   0.762         0.759          0.759          1.53            0.344            0.007                    0.5 0.5 0.5
2.4    0.595         0.613          0.617          2.96            0.406            0.008                    0.5 0.5 0.5
3.19   0.193         0.137          0.089          0.72            0.42             0.009                    0.5 0.5 0.429
4.23   0.147         0.104          0.065          0.26            0.39             0.010                    0.5 0.5 0.357
5.23   0.137         0.095          0.059          0.16            0.362            0.011                    0.438 0.5 0.643

Peaks in that Monte Carlo, polymorph S1031
spins  peak of m's variance (K)  maximum of smoothed C (K)  its height (k_B a spin)
512    2.59                      2.58                       2.55
1200   2.71                      2.58                       2.66
3584   2.76                      2.58                       2.86
peak of m's variance for 8 sets of couplings drawn from the fit's errors, each cooled through half as many temperatures, 512 spins (K): 2.5, 2.61, 2.89, 2.55, 2.16, 2.85, 2.24, 2.91
their standard deviation (K): 0.29
m at the lowest temperature (0.188 K), from the smallest cell to the largest: 0.983, 0.983, 0.983
the largest cell's strongest wavevector at the 39 temperatures below the peak: 0.5 0.5 0.5 at 39
its highest m there: 0.983

Our DFT code, high-frequency dielectric tensor by linear response in HSE06, polymorph S1031, and the hybrid's share of exact exchange
  4.411    0.143    0.049
  0.143    4.309   -0.144
  0.049   -0.144    4.356
3 / trace = 3 / 13.075 = 0.229
Our DFT code warned that the k-mesh looks too coarse for this response.

On the structure relaxed in r2SCAN+EpsX+D4, polymorph S1031 (48 atoms, P1, 32.522 Å³ an atom). The gaps are between the points of a coarse k-mesh, and so are upper limits
method and order                E (eV)         gap (eV)  net moment (μB)  moments (μB)
r2SCAN+EpsX+D4, lowest order    -267959.90833  3.482     0.0              Fe +4.11,-4.11 Br |m| 0.00 to 0.11
r2SCAN+EpsX+D4, parallel spins  -267959.90514  3.439     10.0             Fe +4.11,+4.11 Br |m| 0.00 to 0.11
HSE06+D4, lowest order          -267619.13607  2.512     0.0              Fe +4.04,-4.04 Br |m| 0.00 to 0.11

The lowest order's own cell after that relaxation, and its moments over 0.3 μB, polymorph S1031
a =  -7.4192   1.7221  -9.5024  (Å; length 12.178)
b =   8.1933   9.2369   0.0682  (Å; length 12.347)
c =   2.2278  -7.4735  -9.5252  (Å; length 12.310)
element  fractional position   moment (μB)
Fe       0.0662 0.9151 0.2178  +4.11
Fe       0.5662 0.4151 0.7178  -4.11

### Limits

An order is the lowest only among the collinear ones that were tried, and on the one state of the open shells that they started from. Any temperature is for classical spins with fitted couplings. For an open f shell that isn't half filled, those leave out the shell's large anisotropy, and the temperature is no prediction.

## Thermal expansion and heat capacity of polymorph S1031

The phonons here are calculated in the learned interatomic potential that was used for the structure search.

A harmonic crystal doesn't expand. A real one does because its frequencies change with strain, so that straining it can lower the phonons' free energy at the cost of some elastic energy. Two routes are taken. The first expands to first order about the static structure, which gives every direction. The second finds the least of the free energy over several volumes, which also gives the bulk modulus against temperature, but it keeps the static shape of the cell at each volume. Neither includes the change of frequency that the phonons' own amplitudes bring.

### Polymorph S1031

The structure (P1, 24 atoms) was taken from DFT and relaxed again in the learned potential, since phonons need a structure at rest in the forces that are used. Its volume went from 30.605 to 30.267 Å³ per atom, a change of −1.1%, and the furthest that an atom moved within the cell was 0.056 Å. The conventional cell is then a = 8.591, b = 9.072 and c = 9.626 Å, with α = 99.8°, β = 98.7° and γ = 94.6°.

The force constants come from moving each of the 24 atoms of the primitive cell by ±0.02 Å along three axes, in a supercell of 192 atoms whose shortest repeat is 19.0 Å. On a mesh of 10×8×8 wave vectors, which avoids Γ, the frequencies reach 9.58 THz and average 2.64 THz. As interpolated, the lowest is imaginary, at 0.08i THz, and the 0.03% of the modes that are imaginary or under 0.1 THz are left out of every sum.

The softest interpolated modes were calculated again in supercells that hold their wave vectors, which are given in the conventional cell's reciprocal axes.

| q | Atoms in the supercell | Lowest mode as interpolated (THz) | Calculated directly (THz) |
| --- | --- | --- | --- |
| (−1/11, −1/11, −1/11) | 264 | 0.10i | 0.18 |
| (1/8, 1/8, 1/8) | 192 | 0.09i | 0.24 |

The mesh's modes are spread as follows, per atom of the crystal. Each mode is divided among the elements by their shares of its kinetic energy.

| Frequency (THz) | All | Cl | Sc | Fe | Br | Tl |
| --- | --- | --- | --- | --- | --- | --- |
| 0.00 to 0.32 | 0.0117 | 0.0003 | 0.0002 | 0.0002 | 0.0038 | 0.0072 |
| 0.32 to 0.64 | 0.1087 | 0.0021 | 0.0011 | 0.0015 | 0.0300 | 0.0741 |
| 0.64 to 0.96 | 0.3578 | 0.0031 | 0.0016 | 0.0021 | 0.0463 | 0.3047 |
| 0.96 to 1.28 | 0.3378 | 0.0025 | 0.0019 | 0.0028 | 0.0446 | 0.2859 |
| 1.28 to 1.60 | 0.2465 | 0.0036 | 0.0017 | 0.0024 | 0.0853 | 0.1535 |
| 1.60 to 1.92 | 0.2861 | 0.0065 | 0.0024 | 0.0035 | 0.1825 | 0.0913 |
| 1.92 to 2.24 | 0.2336 | 0.0078 | 0.0030 | 0.0026 | 0.1802 | 0.0400 |
| 2.24 to 2.56 | 0.1813 | 0.0062 | 0.0017 | 0.0021 | 0.1523 | 0.0189 |
| 2.56 to 2.87 | 0.1857 | 0.0221 | 0.0026 | 0.0024 | 0.1478 | 0.0108 |
| 2.87 to 3.19 | 0.1396 | 0.0138 | 0.0023 | 0.0014 | 0.1192 | 0.0029 |
| 3.19 to 3.51 | 0.1871 | 0.0136 | 0.0020 | 0.0046 | 0.1636 | 0.0032 |
| 3.51 to 3.83 | 0.1535 | 0.0196 | 0.0010 | 0.0081 | 0.1221 | 0.0028 |
| 3.83 to 4.15 | 0.1237 | 0.0367 | 0.0020 | 0.0028 | 0.0808 | 0.0015 |
| 4.15 to 4.47 | 0.0302 | 0.0051 | 0.0017 | 0.0002 | 0.0230 | 0.0003 |
| 4.47 to 4.79 | 0.0417 | 0.0294 | 0.0017 | 0.0006 | 0.0097 | 0.0003 |
| 4.79 to 5.11 | 0.0833 | 0.0237 | 0.0096 | 0.0053 | 0.0442 | 0.0006 |
| 5.43 to 5.75 | 0.0388 | 0.0013 | 0.0010 | 0.0227 | 0.0135 | 0.0004 |
| 5.75 to 6.07 | 0.0587 | 0.0110 | 0.0109 | 0.0152 | 0.0212 | 0.0004 |
| 6.07 to 6.39 | 0.0542 | 0.0014 | 0.0009 | 0.0346 | 0.0167 | 0.0005 |
| 6.39 to 6.71 | 0.0150 | 0.0003 | 0.0003 | 0.0093 | 0.0050 | 0.0001 |
| 7.35 to 7.67 | 0.0232 | 0.0003 | 0.0186 | 0.0002 | 0.0040 | 0.0001 |
| 7.67 to 7.99 | 0.0185 | 0.0003 | 0.0145 | 0.0003 | 0.0033 | 0.0001 |
| 8.62 to 8.94 | 0.0417 | 0.0191 | 0.0217 | 0.0001 | 0.0006 | 0.0001 |
| 9.26 to 9.58 | 0.0417 | 0.0205 | 0.0206 | 0.0001 | 0.0003 | 0.0001 |

#### Heat capacity and entropy

With x = hν/kT, a mode adds k·x²eˣ/(eˣ − 1)² to the heat capacity, k[x/(eˣ − 1) − ln(1 − e⁻ˣ)] to the entropy, and hν/2 + kT ln(1 − e⁻ˣ) to the free energy. These are averaged over the mesh, and given per atom. The mean square frequency is 10.60 THz², which corresponds to a Debye temperature of (h/k)·√(5⟨ν²⟩/3) = 202 K.

| T (K) | Free energy (meV) | Energy (meV) | Entropy (k) | Cv (k) | Cv (J/(g K)) |
| --- | --- | --- | --- | --- | --- |
| 0 | 16.39 | 16.39 | 0.0000 | 0.0000 | 0.0000 |
| 30 | 15.57 | 17.84 | 0.8784 | 1.2897 | 0.0931 |
| 40 | 14.63 | 19.11 | 1.3006 | 1.6456 | 0.1187 |
| 50 | 13.33 | 20.65 | 1.6979 | 1.9121 | 0.1380 |
| 75 | 8.71 | 25.27 | 2.5614 | 2.3292 | 0.1681 |
| 100 | 2.41 | 30.55 | 3.2652 | 2.5537 | 0.1843 |
| 125 | −5.27 | 36.20 | 3.8504 | 2.6854 | 0.1938 |
| 150 | −14.12 | 42.08 | 4.3479 | 2.7679 | 0.1997 |
| 200 | −34.67 | 54.23 | 5.1584 | 2.8603 | 0.2064 |
| 250 | −58.33 | 66.67 | 5.8022 | 2.9072 | 0.2098 |
| 300 | −84.51 | 79.26 | 6.3349 | 2.9341 | 0.2117 |
| 350 | −112.81 | 91.94 | 6.7885 | 2.9507 | 0.2129 |
| 400 | −142.93 | 104.68 | 7.1833 | 2.9618 | 0.2137 |
| 450 | −174.64 | 117.45 | 7.5326 | 2.9694 | 0.2143 |
| 500 | −207.79 | 130.26 | 7.8458 | 2.9749 | 0.2147 |
| 600 | −277.81 | 155.93 | 8.3889 | 2.9822 | 0.2152 |
| 700 | −352.13 | 181.65 | 8.8489 | 2.9866 | 0.2155 |
| 800 | −430.14 | 207.40 | 9.2479 | 2.9895 | 0.2157 |
| 900 | −511.38 | 233.17 | 9.6002 | 2.9915 | 0.2158 |
| 1000 | −595.49 | 258.96 | 9.9154 | 2.9929 | 0.2159 |

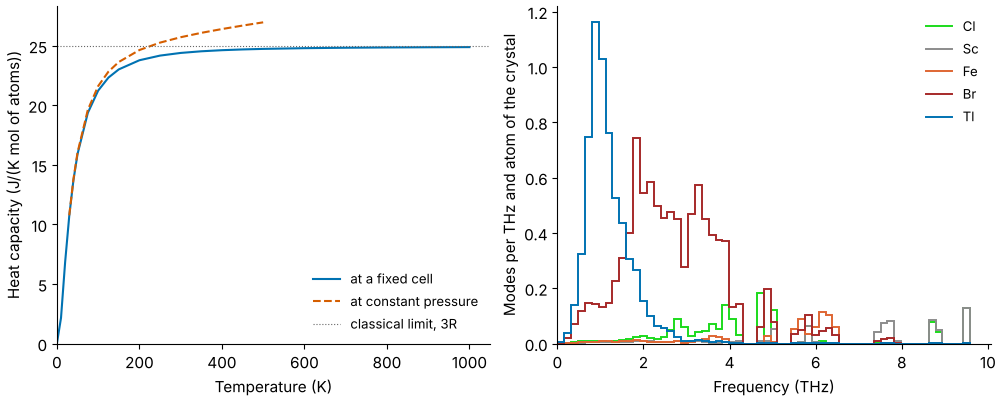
The lattice's heat capacity in S1031 (left), and the density of the phonons from which it comes, divided among the elements by their shares of each mode's kinetic energy (right). The curve at constant pressure ends before the strain from warming passes 1.7% in the mean or 3% in one direction.

#### Stiffness

The cell was strained by ±0.6% in each of the six Voigt directions, with shears as engineering strains, and its atoms were relaxed each time. x, y and z are the Cartesian axes in which the conventional cell's unit vectors are a = (1.000, 0.000, 0.000), b = (−0.080, 0.997, 0.000), c = (−0.152, −0.183, 0.971). Stresses are in GPa, and positive in tension.

| Strain | xx | yy | zz | yz | xz | xy | Energy (meV/atom) | Largest shift (Å) |
| --- | --- | --- | --- | --- | --- | --- | --- | --- |
| +xx | 0.177 | 0.096 | 0.101 | −0.010 | 0.000 | 0.019 | 0.101 | 0.015 |
| −xx | −0.188 | −0.102 | −0.107 | 0.011 | 0.001 | −0.021 | 0.106 | 0.014 |
| +yy | 0.096 | 0.160 | 0.086 | −0.021 | 0.014 | 0.008 | 0.092 | 0.020 |
| −yy | −0.102 | −0.170 | −0.090 | 0.024 | −0.016 | −0.007 | 0.096 | 0.020 |
| +zz | 0.101 | 0.086 | 0.172 | −0.011 | 0.003 | 0.008 | 0.102 | 0.016 |
| −zz | −0.107 | −0.090 | −0.183 | 0.011 | −0.002 | −0.009 | 0.106 | 0.017 |
| +yz | −0.011 | −0.023 | −0.011 | 0.045 | 0.005 | 0.002 | 0.026 | 0.010 |
| −yz | 0.010 | 0.022 | 0.010 | −0.046 | −0.006 | −0.002 | 0.030 | 0.011 |
| +xz | −0.001 | 0.014 | 0.002 | 0.005 | 0.051 | −0.006 | 0.033 | 0.018 |
| −xz | −0.001 | −0.016 | −0.003 | −0.006 | −0.052 | 0.005 | 0.030 | 0.017 |
| +xy | 0.019 | 0.006 | 0.008 | 0.002 | −0.005 | 0.054 | 0.031 | 0.012 |
| −xy | −0.020 | −0.008 | −0.009 | −0.003 | 0.005 | −0.055 | 0.034 | 0.012 |

Each column of the stiffness is the difference between two such stresses over 0.012. So C₁₁ = (0.177 − (−0.188))/0.012 = 30.4 GPa. Making the matrix symmetric and giving it the relaxed structure's symmetry changes no entry by more than 0.1 GPa.

| C (GPa) | xx | yy | zz | yz | xz | xy |
| --- | --- | --- | --- | --- | --- | --- |
| xx | 30.4 | 16.5 | 17.3 | −1.7 | −0.1 | 3.3 |
| yy | 16.5 | 27.5 | 14.7 | −3.7 | 2.5 | 1.2 |
| zz | 17.3 | 14.7 | 29.6 | −1.8 | 0.4 | 1.4 |
| yz | −1.7 | −3.7 | −1.8 | 7.7 | 1.0 | 0.4 |
| xz | −0.1 | 2.5 | 0.4 | 1.0 | 8.7 | −0.9 |
| xy | 3.3 | 1.2 | 1.4 | 0.4 | −0.9 | 9.0 |

Its least eigenvalue is 5.7 GPa, so it resists every strain. Its inverse is the compliance S, and one over the sum of S's upper left nine entries is the static bulk modulus under even pressure, 18.7 GPa.

#### Grüneisen parameters

The force constants were calculated again in each of the twelve strained cells. A mode with eigenvector e and angular frequency ω then has γᵢ = −⟨e|∂D/∂εᵢ|e⟩/(2ω²) = −∂ln ω/∂εᵢ, where D is the dynamical matrix, and its volume parameter is the mean of γ along x, y and z. The optical modes at Γ are these. Modes within 0.005 THz share their mean. No separate long-range electric term is added to the phonons, so the splitting of longitudinal from transverse optical modes is missing at Γ and rough near it.

| Mode | THz | Mostly | γ xx | γ yy | γ zz | γ volume |
| --- | --- | --- | --- | --- | --- | --- |
| 4 | 0.63 | Tl 69% | 3.08 | 2.05 | 1.58 | 2.24 |
| 5 | 0.65 | Tl 88% | 4.81 | 2.76 | 1.49 | 3.02 |
| 6 | 0.69 | Tl 85% | 4.28 | 2.64 | 2.97 | 3.30 |
| 7 | 0.81 | Tl 94% | 2.16 | 2.69 | 3.25 | 2.70 |
| 8 | 0.86 | Tl 92% | 3.33 | 2.28 | 3.26 | 2.96 |
| 9 | 0.87 | Tl 94% | 2.76 | 2.46 | 1.85 | 2.36 |
| 10 | 0.90 | Tl 95% | 3.88 | 2.75 | 2.83 | 3.15 |
| 11 | 0.94 | Tl 90% | 1.51 | 2.15 | 1.32 | 1.66 |
| 12 | 0.95 | Tl 89% | 1.91 | 2.63 | 2.06 | 2.20 |
| 13 | 1.03 | Tl 80% | 1.72 | 1.69 | 2.16 | 1.86 |
| 14 | 1.04 | Tl 89% | 1.01 | 1.26 | 2.96 | 1.74 |
| 15 | 1.07 | Tl 84% | 2.77 | 2.88 | 1.35 | 2.33 |
| 16 | 1.10 | Tl 92% | 1.06 | 1.31 | 2.86 | 1.74 |
| 17 | 1.12 | Tl 84% | 1.73 | 1.95 | 1.00 | 1.56 |
| 18 | 1.17 | Tl 89% | 2.20 | 3.58 | 2.56 | 2.78 |
| 19 | 1.21 | Tl 58% | 2.28 | 2.28 | 2.47 | 2.34 |
| 20 | 1.28 | Tl 66% | 2.73 | 2.63 | 1.94 | 2.43 |
| 21 | 1.32 | Tl 69% | 1.33 | 1.53 | 1.23 | 1.37 |
| 22 | 1.33 | Tl 84% | 3.15 | 0.54 | 1.31 | 1.67 |
| 23 | 1.44 | Br 48% | 2.62 | 3.01 | 2.77 | 2.80 |
| 24 | 1.51 | Tl 51% | 2.84 | 2.31 | 2.16 | 2.44 |
| 25 | 1.57 | Tl 78% | 2.09 | 1.54 | 1.83 | 1.82 |
| 26 | 1.61 | Br 47% | 2.42 | 1.70 | 2.70 | 2.27 |
| 27 | 1.66 | Tl 50% | 2.68 | 1.96 | 1.98 | 2.21 |
| 28 | 1.71 | Tl 76% | 2.00 | 1.29 | 1.72 | 1.67 |
| 29 | 1.77 | Br 75% | 2.23 | 2.06 | 2.59 | 2.30 |
| 30 | 1.77 | Br 73% | 1.98 | 1.98 | 2.70 | 2.22 |
| 31 | 1.80 | Br 67% | 2.19 | 1.40 | 1.57 | 1.72 |
| 32 | 1.83 | Br 83% | 2.52 | 2.48 | 1.20 | 2.07 |
| 33 | 1.87 | Br 72% | 2.81 | 1.92 | 2.05 | 2.26 |
| 34 | 1.96 | Br 73% | 2.08 | 1.64 | 2.07 | 1.93 |
| 35 | 2.03 | Br 76% | 1.91 | 1.72 | 2.80 | 2.14 |
| 36 | 2.08 | Br 71% | 1.95 | 2.20 | 2.28 | 2.14 |
| 37 | 2.15 | Br 84% | 1.91 | 1.71 | 2.09 | 1.91 |
| 38 | 2.19 | Br 85% | 2.46 | 2.15 | 1.52 | 2.04 |
| 39 | 2.23 | Br 89% | 1.49 | 1.82 | 1.74 | 1.68 |
| 40 | 2.26 | Br 90% | 1.33 | 2.05 | 1.53 | 1.63 |
| 41 | 2.39 | Br 87% | 1.35 | 1.26 | 1.51 | 1.37 |
| 42 | 2.45 | Br 87% | 1.77 | 1.62 | 1.25 | 1.55 |
| 43 | 2.52 | Br 82% | 1.85 | 1.15 | 1.48 | 1.49 |
| 44 | 2.66 | Br 91% | 1.68 | 1.81 | 2.66 | 2.05 |
| 45 | 2.72 | Br 72% | 1.45 | 1.04 | 1.69 | 1.39 |
| 46 | 2.78 | Br 77% | 1.09 | 1.20 | 0.69 | 0.99 |
| 47 | 2.80 | Br 71% | 1.64 | 1.38 | 1.48 | 1.50 |
| 48 | 2.92 | Br 73% | 1.65 | 1.06 | 1.90 | 1.54 |
| 49 | 3.08 | Br 94% | 0.79 | 0.97 | 0.79 | 0.85 |
| 50 | 3.15 | Br 92% | 0.91 | 1.51 | 0.57 | 1.00 |
| 51 | 3.22 | Br 86% | 1.10 | 0.99 | 1.35 | 1.15 |
| 52 | 3.32 | Br 85% | 0.49 | 0.80 | 1.17 | 0.82 |
| 53 | 3.35 | Br 89% | 1.01 | 0.88 | 1.08 | 0.99 |
| 54 | 3.44 | Br 91% | 0.73 | 0.74 | 1.06 | 0.84 |
| 55 | 3.47 | Br 89% | 0.79 | 1.19 | 0.48 | 0.82 |
| 56 | 3.57 | Br 67% | 0.84 | 0.54 | 0.92 | 0.76 |
| 57 | 3.65 | Br 84% | 0.84 | 0.75 | 0.63 | 0.74 |
| 58 | 3.68 | Br 88% | 0.43 | 0.51 | 0.67 | 0.54 |
| 59 | 3.84 | Br 74% | 0.91 | 0.86 | 0.64 | 0.80 |
| 60 | 3.92 | Br 66% | 0.83 | 0.62 | 0.64 | 0.70 |
| 61 | 4.04 | Cl 50% | 0.68 | 0.86 | 0.63 | 0.72 |
| 62 | 4.15 | Br 81% | 1.03 | 0.88 | 0.68 | 0.86 |
| 63 | 4.78 | Cl 77% | 0.95 | 1.26 | 0.49 | 0.90 |
| 64 | 4.91 | Br 84% | 0.64 | 0.80 | 0.45 | 0.63 |
| 65 | 4.97 | Cl 51% | 0.30 | 1.02 | 0.36 | 0.56 |
| 66 | 5.51 | Fe 59% | 0.29 | 1.68 | 0.63 | 0.87 |
| 67 | 5.84 | Br 41% | 0.44 | 0.61 | 0.51 | 0.52 |
| 68 | 5.93 | Fe 69% | 1.07 | −0.13 | 0.17 | 0.37 |
| 69 | 6.33 | Fe 62% | 0.30 | 0.28 | 1.06 | 0.55 |
| 70 | 7.47 | Sc 82% | 0.73 | 0.13 | 0.31 | 0.39 |
| 71 | 8.62 | Sc 51% | 0.06 | 0.97 | 0.42 | 0.48 |
| 72 | 9.45 | Cl 50% | 0.34 | 0.17 | 0.66 | 0.39 |

Over the whole mesh, with the branches numbered by frequency at each wave vector:

| Branch | Range (THz) | Mean γ | Its standard deviation | Heat capacity at 300 K (k) | Mostly |
| --- | --- | --- | --- | --- | --- |
| 1 | 0.08i to 0.55 | 2.08 | 1.25 | 0.978 | Tl 63% |
| 2 | 0.07 to 0.63 | 2.57 | 0.76 | 0.996 | Tl 67% |
| 3 | 0.22 to 0.69 | 2.62 | 0.55 | 0.999 | Tl 73% |
| 4 | 0.57 to 0.75 | 2.58 | 0.57 | 0.999 | Tl 78% |
| 5 | 0.64 to 0.78 | 2.56 | 0.44 | 0.999 | Tl 81% |
| 6 | 0.69 to 0.81 | 2.54 | 0.43 | 0.999 | Tl 85% |
| 7 | 0.76 to 0.84 | 2.57 | 0.35 | 0.999 | Tl 87% |
| 8 | 0.78 to 0.86 | 2.53 | 0.32 | 0.999 | Tl 88% |
| 9 | 0.83 to 0.91 | 2.35 | 0.35 | 0.998 | Tl 88% |
| 10 | 0.86 to 0.93 | 2.29 | 0.35 | 0.998 | Tl 88% |
| 11 | 0.89 to 0.97 | 2.22 | 0.37 | 0.998 | Tl 87% |
| 12 | 0.93 to 1.01 | 2.10 | 0.32 | 0.998 | Tl 86% |
| 13 | 0.95 to 1.05 | 2.11 | 0.31 | 0.998 | Tl 86% |
| 14 | 0.98 to 1.08 | 2.11 | 0.32 | 0.998 | Tl 86% |
| 15 | 1.03 to 1.11 | 2.05 | 0.32 | 0.998 | Tl 87% |
| 16 | 1.06 to 1.14 | 2.07 | 0.29 | 0.997 | Tl 88% |
| 17 | 1.10 to 1.18 | 2.11 | 0.23 | 0.997 | Tl 87% |
| 18 | 1.13 to 1.24 | 2.04 | 0.25 | 0.997 | Tl 84% |
| 19 | 1.17 to 1.29 | 1.99 | 0.26 | 0.997 | Tl 79% |
| 20 | 1.22 to 1.33 | 1.99 | 0.30 | 0.997 | Tl 74% |
| 21 | 1.28 to 1.38 | 2.03 | 0.36 | 0.996 | Tl 69% |
| 22 | 1.33 to 1.44 | 2.11 | 0.25 | 0.996 | Tl 66% |
| 23 | 1.37 to 1.48 | 2.02 | 0.24 | 0.996 | Tl 65% |
| 24 | 1.42 to 1.55 | 2.06 | 0.30 | 0.995 | Tl 61% |
| 25 | 1.48 to 1.63 | 2.22 | 0.27 | 0.995 | Tl 52% |
| 26 | 1.52 to 1.68 | 2.19 | 0.29 | 0.995 | Tl 49% |
| 27 | 1.57 to 1.72 | 2.07 | 0.30 | 0.994 | Tl 49% |
| 28 | 1.64 to 1.77 | 2.41 | 0.27 | 0.994 | Br 61% |
| 29 | 1.71 to 1.80 | 2.17 | 0.16 | 0.993 | Br 66% |
| 30 | 1.77 to 1.85 | 2.05 | 0.16 | 0.993 | Br 69% |
| 31 | 1.80 to 1.88 | 1.99 | 0.15 | 0.993 | Br 72% |
| 32 | 1.83 to 1.91 | 2.03 | 0.12 | 0.993 | Br 71% |
| 33 | 1.87 to 1.96 | 1.94 | 0.12 | 0.992 | Br 71% |
| 34 | 1.91 to 2.02 | 1.94 | 0.12 | 0.992 | Br 72% |
| 35 | 1.95 to 2.08 | 1.95 | 0.14 | 0.991 | Br 76% |
| 36 | 2.03 to 2.18 | 1.92 | 0.14 | 0.991 | Br 75% |
| 37 | 2.09 to 2.22 | 1.83 | 0.16 | 0.990 | Br 84% |
| 38 | 2.16 to 2.27 | 1.77 | 0.15 | 0.990 | Br 83% |
| 39 | 2.20 to 2.30 | 1.71 | 0.15 | 0.989 | Br 83% |
| 40 | 2.25 to 2.41 | 1.52 | 0.20 | 0.988 | Br 85% |
| 41 | 2.37 to 2.48 | 1.39 | 0.14 | 0.988 | Br 85% |
| 42 | 2.41 to 2.57 | 1.51 | 0.11 | 0.987 | Br 84% |
| 43 | 2.51 to 2.63 | 1.59 | 0.13 | 0.986 | Br 82% |
| 44 | 2.62 to 2.69 | 1.67 | 0.24 | 0.985 | Br 82% |
| 45 | 2.67 to 2.76 | 1.56 | 0.21 | 0.984 | Br 81% |
| 46 | 2.75 to 2.85 | 1.51 | 0.17 | 0.984 | Br 82% |
| 47 | 2.80 to 2.90 | 1.36 | 0.12 | 0.983 | Br 70% |
| 48 | 2.89 to 2.97 | 1.32 | 0.09 | 0.982 | Br 79% |
| 49 | 3.02 to 3.12 | 0.94 | 0.05 | 0.980 | Br 91% |
| 50 | 3.06 to 3.19 | 0.91 | 0.07 | 0.979 | Br 89% |
| 51 | 3.17 to 3.25 | 0.97 | 0.13 | 0.978 | Br 90% |
| 52 | 3.26 to 3.33 | 0.96 | 0.07 | 0.977 | Br 90% |
| 53 | 3.32 to 3.41 | 0.97 | 0.04 | 0.976 | Br 85% |
| 54 | 3.41 to 3.48 | 0.92 | 0.05 | 0.975 | Br 90% |
| 55 | 3.47 to 3.55 | 0.86 | 0.04 | 0.974 | Br 81% |
| 56 | 3.54 to 3.61 | 0.80 | 0.06 | 0.973 | Br 75% |
| 57 | 3.61 to 3.71 | 0.66 | 0.09 | 0.972 | Br 84% |
| 58 | 3.68 to 3.79 | 0.62 | 0.10 | 0.971 | Br 83% |
| 59 | 3.79 to 3.88 | 0.76 | 0.04 | 0.969 | Br 69% |
| 60 | 3.87 to 3.94 | 0.77 | 0.05 | 0.968 | Br 75% |
| 61 | 3.96 to 4.05 | 0.70 | 0.03 | 0.967 | Br 49% |
| 62 | 4.12 to 4.20 | 0.85 | 0.03 | 0.964 | Br 76% |
| 63 | 4.69 to 4.79 | 0.81 | 0.04 | 0.953 | Cl 70% |
| 64 | 4.84 to 4.92 | 0.68 | 0.04 | 0.951 | Br 76% |
| 65 | 4.97 to 5.08 | 0.66 | 0.04 | 0.948 | Cl 47% |
| 66 | 5.52 to 5.81 | 0.79 | 0.06 | 0.935 | Fe 58% |
| 67 | 5.82 to 5.93 | 0.54 | 0.02 | 0.930 | Br 40% |
| 68 | 5.94 to 6.22 | 0.41 | 0.04 | 0.924 | Fe 66% |
| 69 | 6.32 to 6.46 | 0.52 | 0.03 | 0.917 | Fe 62% |
| 70 | 7.44 to 7.86 | 0.39 | 0.01 | 0.884 | Sc 79% |
| 71 | 8.63 to 8.91 | 0.47 | 0.01 | 0.852 | Sc 52% |
| 72 | 9.45 to 9.58 | 0.39 | 0.01 | 0.827 | Sc 50% |

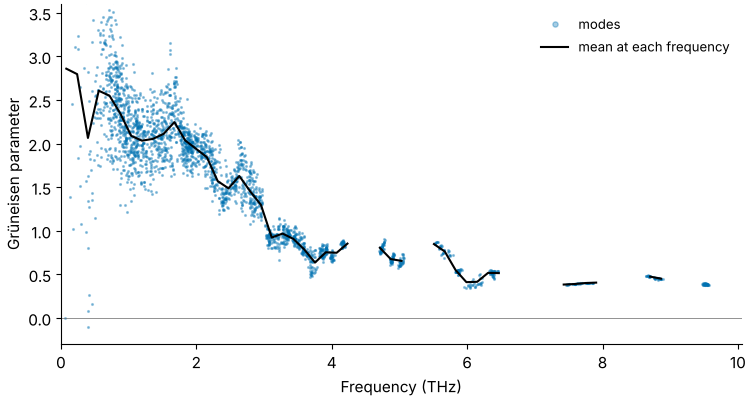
The volume Grüneisen parameters of 2,500 modes of S1031 picked at random from the mesh, of which 12 lie outside the plot. A positive one softens as the crystal swells. Modes with a negative one hold 0.1% of the heat capacity at 300 K.

#### Expansion to first order

Warming at a fixed cell builds up a thermal pressure, positive in compression, whose slope with temperature is Σ c·γᵢ/V over the modes, where c is a mode's heat capacity. Letting the cell yield turns that into α = S·Σ c·γ/V. At 300 K, Cv = 2.9341 k per atom and V = 30.267 Å³ per atom, so Cv/V = 1.3384 MPa/K.

| Direction | γ, weighted by heat capacity | Thermal pressure's slope (MPa/K) | α (10⁻⁶/K) |
| --- | --- | --- | --- |
| xx | 1.696 | 2.270 | 34.86 |
| yy | 1.541 | 2.063 | 42.14 |
| zz | 1.593 | 2.132 | 33.05 |
| yz | 0.048 | 0.064 | 44.07 |
| xz | 0.115 | 0.154 | 0.16 |
| xy | 0.214 | 0.286 | 6.39 |

The first three add up to a volume coefficient of 110.0×10⁻⁶/K, and the shears are engineering strains. The tensor's principal values are 14.9, 34.8, 60.3×10⁻⁶/K. Zero-point motion alone swells the static cell by 0.51% in volume. The heat capacity at constant pressure adds T·V·α·C·α, which is 0.1586 k per atom at 300 K.

| T (K) | γ = αBV/Cv | α along a (10⁻⁶/K) | along b | along c | α volume | Volume over the static one (%) | Cp (J/(K mol of atoms)) |
| --- | --- | --- | --- | --- | --- | --- | --- |
| 30 | 1.983 | 21.03 | 22.28 | 12.87 | 62.31 | 0.593 | 10.767 |
| 40 | 1.883 | 25.15 | 27.19 | 16.31 | 75.52 | 0.662 | 13.767 |
| 50 | 1.810 | 27.80 | 30.62 | 18.64 | 84.32 | 0.743 | 16.030 |
| 75 | 1.697 | 31.27 | 35.56 | 21.85 | 96.32 | 0.970 | 19.621 |
| 100 | 1.638 | 32.80 | 37.97 | 23.38 | 101.91 | 1.219 | 21.611 |
| 125 | 1.603 | 33.60 | 39.28 | 24.22 | 104.91 | 1.478 | 22.828 |
| 150 | 1.582 | 34.05 | 40.07 | 24.73 | 106.69 | 1.743 | 23.635 |
| 200 | 1.558 | 34.51 | 40.92 | 25.29 | 108.59 | 2.281 | 24.638 |
| 250 | 1.546 | 34.73 | 41.34 | 25.58 | 109.52 | 2.827 | 25.261 |
| 300 | 1.539 | 34.85 | 41.57 | 25.74 | 110.05 | 3.376 | 25.714 |
| 350 | 1.535 | 34.93 | 41.71 | 25.84 | 110.37 | 3.927 | 26.081 |
| 400 | 1.532 | 34.98 | 41.81 | 25.90 | 110.58 | 4.479 | 26.400 |
| 450 | 1.530 | 35.01 | 41.87 | 25.95 | 110.72 | 5.033 | 26.691 |
| 500 | 1.529 | 35.03 | 41.92 | 25.98 | 110.83 | 5.587 | 26.964 |

Under 30 K the mesh is too coarse for the few modes that count. By 600 K the strain from warming has passed 1.7% in the mean or 3% in one direction, and a theory of first order gives no value.

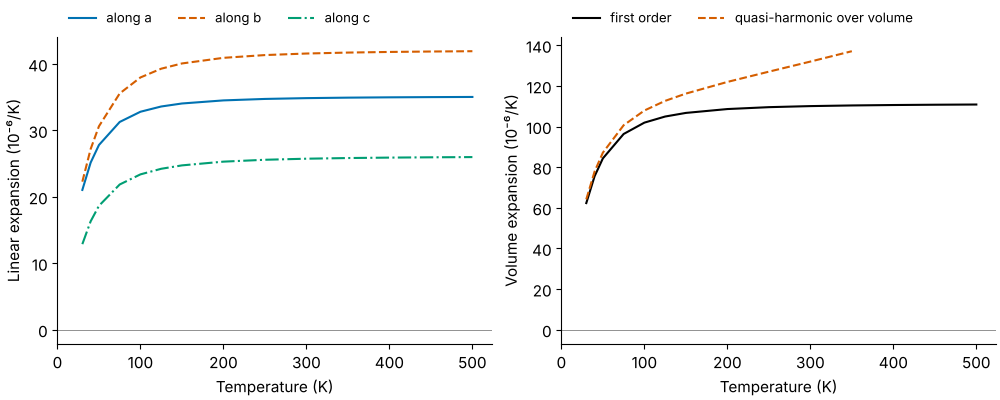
The coefficients of thermal expansion of S1031, along the conventional cell's axes to first order (left) and of its volume (right). The first-order curves end before the strain from warming passes 1.7% in the mean or 3% in one direction. The quasi-harmonic curve ends where its least free energy leaves the volumes in the fit, or at 1,000 K.

#### The quasi-harmonic approximation over volume

At each of these volumes the cell's shape and the atoms were relaxed in the static potential, and the phonons were calculated again. Energies are in meV per atom, the static one being measured from the static minimum.

| Change (%) | Volume (Å³/atom) | Static energy | Static pressure (GPa) | Lowest mode (THz) | Mean (THz) | Phonons' free energy at 0 K | 300 K | 600 K | 900 K | In the fit |
| --- | --- | --- | --- | --- | --- | --- | --- | --- | --- | --- |
| −3.5 | 29.207 | 2.38 | 0.753 | 0.08i | 2.751 | 17.06 | −80.36 | −269.60 | −499.11 | yes |
| −2.0 | 29.661 | 0.75 | 0.406 | 0.08i | 2.702 | 16.76 | −82.11 | −273.05 | −504.26 | yes |
| −1.0 | 29.964 | 0.18 | 0.195 | 0.08i | 2.671 | 16.57 | −83.34 | −275.49 | −507.91 | yes |
| 0.0 | 30.267 | 0.00 | 0.000 | 0.08i | 2.641 | 16.39 | −84.52 | −277.81 | −511.38 | yes |
| 1.0 | 30.569 | 0.17 | −0.180 | 0.08i | 2.613 | 16.21 | −85.71 | −280.18 | −514.93 | yes |
| 2.0 | 30.872 | 0.67 | −0.344 | 0.08i | 2.586 | 16.04 | −86.91 | −282.55 | −518.49 | yes |
| 3.5 | 31.326 | 1.96 | −0.555 | 0.08i | 2.548 | 15.80 | −88.70 | −286.11 | −523.81 | yes |
| 5.0 | 31.780 | 3.79 | −0.739 | 0.08i | 2.517 | 15.62 | −90.12 | −288.94 | −528.05 | yes |
| 7.0 | 32.385 | 7.00 | −0.943 | 0.21i | 2.460 | 15.26 | −93.28 | −294.91 | −536.73 | no |
| 9.5 | 33.142 | 11.75 | −1.078 | 0.08i | 2.448 | 15.19 | −93.78 | −296.18 | −538.88 | no |

Modes that are imaginary or under 0.1 THz are left out of the sums, and take their entropy with them. So the fit uses the longest run of volumes round the static one in which a real lowest mode keeps a third of its frequency, the share that is left out changes by under 0.05%, the cell relaxed, and the results lie on smooth curves.

The static energy is fitted by a third-order Birch–Murnaghan curve, which gives the calculated pressures within 0.01 GPa, and the phonons' free energy by a parabola, which misses it at 300 K by at most 0.134 meV per atom. Their sum F is least at the equilibrium volume. There B = V·∂²F/∂V², α = (∂s/∂V)/B with s the entropy, and Cp = Cv + T·V·B·α².

| T (K) | Volume (Å³/atom) | B (GPa) | α volume (10⁻⁶/K) | The same to first order | Cp (J/(K mol of atoms)) |
| --- | --- | --- | --- | --- | --- |
| 0 | 30.4172 | 18.3 | 0.0 | 0.0 | 0.000 |
| 50 | 30.4912 | 17.9 | 87.1 | 84.3 | 16.112 |
| 75 | 30.5632 | 17.6 | 100.6 | 96.3 | 19.686 |
| 100 | 30.6436 | 17.2 | 107.9 | 101.9 | 21.666 |
| 125 | 30.7285 | 16.9 | 112.6 | 104.9 | 22.877 |
| 150 | 30.8160 | 16.6 | 116.2 | 106.7 | 23.683 |
| 200 | 31.0005 | 15.9 | 121.9 | 108.6 | 24.700 |
| 250 | 31.1941 | 15.2 | 127.0 | 109.5 | 25.354 |
| 300 | 31.3967 | 14.5 | 132.0 | 110.0 | 25.856 |
| 350 | 31.6083 | 13.9 | 137.1 | 110.4 | 26.291 |

By 400 K the least free energy has left the volumes in the fit, and no value is given.

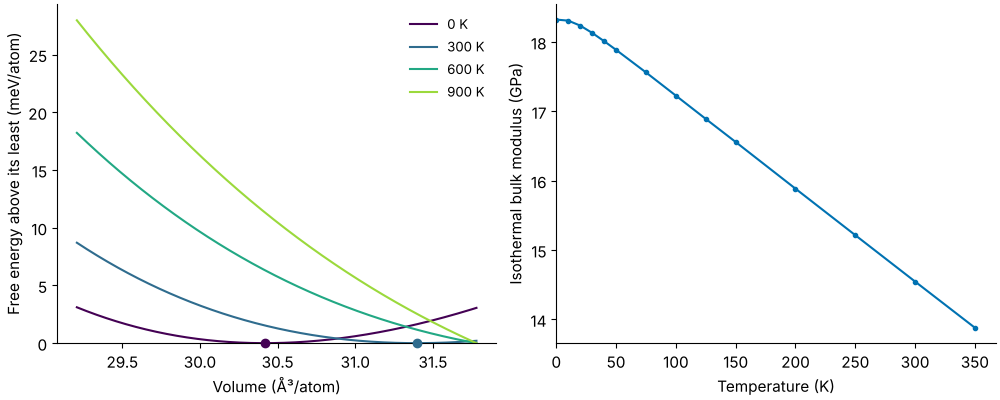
The fitted quasi-harmonic free energy of S1031 against volume, each curve measured from its own lowest value, with a dot on each minimum that lies inside the range (left). The bulk modulus is the curvature at the minimum (right).

#### Error bars

The first-order calculation was repeated with a supercell of 120 atoms, a mesh of 6×6×6 and strains of ±1.0%. Its lowest mode is 0.06i THz. At 300 K the two runs give the following.

| Run | α along a (10⁻⁶/K) | along b | along c | α volume | γ = αBV/Cv | Static B (GPa) | Cp (J/(K mol of atoms)) | Entropy (J/(K mol of atoms)) |
| --- | --- | --- | --- | --- | --- | --- | --- | --- |
| Main | 34.85 | 41.57 | 25.74 | 110.05 | 1.54 | 18.72 | 25.71 | 52.67 |
| Repeated | 39.74 | 34.06 | 28.40 | 110.07 | 1.54 | 18.74 | 25.76 | 52.74 |

The fit over volume was repeated without an outer volume.

| Fit | B (GPa) | α volume (10⁻⁶/K) |
| --- | --- | --- |
| All volumes | 14.54 | 131.96 |
| Without the smallest | 15.16 | 124.18 |

| Value | Source | Arithmetic | Change |
| --- | --- | --- | --- |
| Volume expansion, first order (10⁻⁶/K) | supercell, mesh and strain | 110.07 − 110.05 | 0.02 |
| Volume expansion, first order (10⁻⁶/K) | the two theories | 131.96 − 110.05 | 21.91 |
| Volume expansion, quasi-harmonic over volume (10⁻⁶/K) | the two theories | 110.05 − 131.96 | −21.91 |
| Volume expansion, quasi-harmonic over volume (10⁻⁶/K) | the fit's range | 124.18 − 131.96 | −7.78 |
| Grüneisen parameter, αBV/Cv | supercell, mesh and strain | 1.54 − 1.54 | 0.00 |
| Grüneisen parameter, αBV/Cv | the two theories | 21.91 × 0.0140, which is BV/Cv in 10⁶ K | 0.31 |
| Cp (J/(K mol of atoms)) | supercell, mesh and strain | 25.76 − 25.71 | 0.05 |
| Cp (J/(K mol of atoms)) | the expansion's bar | 2 × 21.91/110.05 × 1.32, which is Cp − Cv | 0.53 |
| Vibrational entropy (J/(K mol of atoms)) | supercell, mesh and strain | 52.74 − 52.67 | 0.07 |
| Static bulk modulus (GPa) | supercell, mesh and strain | 18.74 − 18.72 | 0.02 |
| Bulk modulus, quasi-harmonic over volume (GPa) | the fit's range | 15.16 − 14.54 | 0.62 |

A value's bar is the root of the sum of the squares of its changes, and at least one in the last place that is printed.

### The polymorph's values

| At 300 K | Value | Error bar | The bar covers |
| --- | --- | --- | --- |
| Volume expansion, first order (10⁻⁶/K) | 110.0 | ±21.9 | supercell, mesh and strain; the two theories |
| Volume expansion, quasi-harmonic over volume (10⁻⁶/K) | 132.0 | ±23.3 | the two theories; the fit's range |
| Grüneisen parameter, αBV/Cv | 1.54 | ±0.31 | supercell, mesh and strain; the two theories |
| Cp (J/(K mol of atoms)) | 25.71 | ±0.53 | supercell, mesh and strain; the expansion's bar |
| Vibrational entropy (J/(K mol of atoms)) | 52.67 | ±0.07 | supercell, mesh and strain |
| Static bulk modulus (GPa) | 18.7 | ±0.1 | supercell, mesh and strain |
| Bulk modulus, quasi-harmonic over volume (GPa) | 14.5 | ±0.6 | the fit's range |
| Cp (J/(g K)) | 0.223 | ±0.005 | supercell, mesh and strain; the expansion's bar |
| Debye temperature of the hot limit, from the mean square frequency (K) | 202 | not calculated | nothing |

The linear expansion of S1031 at 300 K, to first order and in 10⁻⁶/K, is:

| Run | Along a | Along b | Along c | Least principal value | Middle | Greatest |
| --- | --- | --- | --- | --- | --- | --- |
| Main | 34.9 | 41.6 | 25.7 | 14.9 | 34.8 | 60.3 |
| Repeated with other settings | 39.7 | 34.1 | 28.4 | 16.3 | 37.9 | 55.9 |

As a test, six supercells were drawn from the harmonic phonons' own distribution of displacements, with zero-point motion. This is the rms force that the harmonic constants miss in them, as a share of the whole, at the first of 100, 300 and 600 K where it passes 40%. A large share need not shift an element's mean frequency much.

| T (K) | All atoms of S1031 | Cl | Sc | Fe | Br | Tl |
| --- | --- | --- | --- | --- | --- | --- |
| 300 | 38% | 35% | 30% | 36% | 36% | 47% |
| 600 | 54% | 44% | 41% | 48% | 53% | 64% |

No bar covers anharmonicity beyond the quasi-harmonic level or the functional's error. With the force constants interpolated between the supercell's own wave vectors, S1031 has imaginary modes down to 0.10i THz, which are left out of any sum that meets them. At q = (−1/11, −1/11, −1/11) in the conventional cell's reciprocal axes, interpolation gives 0.10i THz, and a supercell that holds that wave vector gives 0.18 THz. So that mode is an artefact of the interpolation. The potential has no spins, so magnetic order, its heat capacity and its coupling to the lattice are left out. In S1031 54% of the rms force at 600 K isn't harmonic, so its values at that temperature and above are rough. For Tl in S1031 47% of the rms force isn't harmonic at 300 K, so that element's motion is rough from there. No separate long-range electric term is added to the phonons, so the splitting of longitudinal from transverse optical modes is missing at Γ and rough near it. Values above room temperature assume that the phase survives.

The route over volume fits a parabola to the phonons' free energy and entropy. On the same volumes, other polynomials give:

| T (K) | Fit | Volume expansion (10⁻⁶/K) | Bulk modulus (GPa) |
| --- | --- | --- | --- |
| 300 | Parabola, as above | 132.0 | 14.5 |
| 300 | Cubic | 102.2 | 18.1 |
| 300 | Quartic | 88.5 | 21.1 |

So these quasi-harmonic values hang on the fit's order, which no bar covers. The higher orders also follow the noise more, so they don't replace the parabola's.

## Thermal conductivity of the lattice of polymorph S1031

The phonons here are calculated in the learned interatomic potential that was used for the structure search.

Phonons carry heat in two ways. Each mode travels as a particle until it is scattered, which gives κ = Σ c·v·v·τ/V from its heat capacity c, group velocity v and lifetime τ. Where branches lie closer together than their widths, heat also passes between them like a wave. That second part, the coherence, comes from the terms of the Green–Kubo formula that join two different branches at one wave vector, each weighted by a Lorentzian of their difference in frequency with the sum of their widths. It is negligible in simple crystals, but its share grows with temperature, and it can dominate in large or soft cells. Both need the modes' widths, and so the cubic part of the energy.

### Polymorph S1031

The structure (24 atoms in the primitive cell) is at rest in the potential, and its harmonic constants come from a supercell of 192 atoms.

#### How anharmonic it is

Six supercells were drawn at each temperature from the harmonic phonons' own distribution of displacements, with zero-point motion and without modes under 0.3 THz. The measure is the rms of the force that the harmonic constants miss, over the rms of the whole force. Perturbation theory is taken here to be rough where that passes 0.4.

| T (K) | All atoms | Cl | Sc | Fe | Br | Tl |
| --- | --- | --- | --- | --- | --- | --- |
| 100 | 0.221 | 0.188 | 0.187 | 0.258 | 0.217 | 0.275 |
| 300 | 0.382 | 0.352 | 0.305 | 0.361 | 0.364 | 0.474 |
| 600 | 0.544 | 0.436 | 0.408 | 0.479 | 0.531 | 0.639 |

#### Third-order force constants

Each atom of the primitive cell was moved by ±0.03 Å along each axis, together with each atom within 7.00 Å of it, in a supercell of 144 atoms. That took 42,336 supercells. From the force F on a third atom, Φ = −[F(+,+) − F(+,−) − F(−,+) + F(−,−)]/(4h²), where h is the step. The constants were kept for the 28,674 ordered sets of three atoms, the first in the primitive cell, that all lie within that range of one another. They should not depend on the order of the three, and averaging over the orders changed them by 5.90%. They should also sum to zero over any one atom, since moving the whole crystal costs nothing. The cut-off breaks that rule slightly, and restoring it changed them by 2.21%.

#### Widths

A mode decays into two others, or merges with one, at a rate given by the golden rule, and its width is that rate over 2π. The sum runs over a mesh of 252 wave vectors, of which 128 are distinct, with tetrahedra for the conservation of energy. Natural isotopes add a width that doesn't depend on temperature. Widths here are full widths in THz, and a lifetime is τ = 1/(2π × width). These are the optical modes at Γ. The rule fails for a mode that is wider than its frequency, and overstates the isotopes' width in a flat branch. No separate long-range electric term is added to the phonons, so the splitting of longitudinal from transverse optical modes is missing at Γ and rough near it.

| Mode | THz | Width at 100 K | 300 K | 600 K | From isotopes | Lifetime at 300 K (ps) |
| --- | --- | --- | --- | --- | --- | --- |
| 4 | 0.63 | 0.0229 | 0.0712 | 0.1428 | 0.0000 | 2.24 |
| 5 | 0.65 | 0.0287 | 0.0892 | 0.1790 | 0.0000 | 1.78 |
| 6 | 0.69 | 0.0463 | 0.1430 | 0.2868 | 0.0000 | 1.11 |
| 7 | 0.81 | 0.0333 | 0.1039 | 0.2086 | 0.0000 | 1.53 |
| 8 | 0.86 | 0.0297 | 0.0928 | 0.1863 | 0.0000 | 1.71 |
| 9 | 0.87 | 0.0287 | 0.0899 | 0.1806 | 0.0001 | 1.77 |
| 10 | 0.90 | 0.0300 | 0.0938 | 0.1884 | 0.0000 | 1.70 |
| 11 | 0.94 | 0.0243 | 0.0759 | 0.1523 | 0.0000 | 2.10 |
| 12 | 0.95 | 0.0311 | 0.0965 | 0.1936 | 0.0001 | 1.65 |
| 13 | 1.03 | 0.0335 | 0.1047 | 0.2102 | 0.0000 | 1.52 |
| 14 | 1.04 | 0.0323 | 0.1000 | 0.2005 | 0.0000 | 1.59 |
| 15 | 1.07 | 0.0319 | 0.0997 | 0.2002 | 0.0001 | 1.60 |
| 16 | 1.10 | 0.0373 | 0.1155 | 0.2317 | 0.0001 | 1.38 |
| 17 | 1.12 | 0.0276 | 0.0859 | 0.1724 | 0.0000 | 1.85 |
| 18 | 1.17 | 0.0350 | 0.1087 | 0.2181 | 0.0000 | 1.46 |
| 19 | 1.21 | 0.0531 | 0.1632 | 0.3273 | 0.0001 | 0.975 |
| 20 | 1.28 | 0.0635 | 0.1932 | 0.3870 | 0.0001 | 0.823 |
| 21 | 1.32 | 0.0373 | 0.1148 | 0.2301 | 0.0001 | 1.39 |
| 22 | 1.33 | 0.0412 | 0.1267 | 0.2540 | 0.0001 | 1.26 |
| 23 | 1.44 | 0.0801 | 0.2466 | 0.4945 | 0.0001 | 0.645 |
| 24 | 1.51 | 0.0621 | 0.1894 | 0.3795 | 0.0001 | 0.840 |
| 25 | 1.57 | 0.0596 | 0.1815 | 0.3637 | 0.0001 | 0.876 |
| 26 | 1.61 | 0.0707 | 0.2162 | 0.4332 | 0.0002 | 0.736 |
| 27 | 1.66 | 0.0675 | 0.2071 | 0.4152 | 0.0002 | 0.768 |
| 28 | 1.71 | 0.0634 | 0.1935 | 0.3877 | 0.0001 | 0.822 |
| 29 | 1.77 | 0.0843 | 0.2565 | 0.5137 | 0.0008 | 0.618 |
| 30 | 1.77 | 0.0790 | 0.2424 | 0.4860 | 0.0005 | 0.655 |
| 31 | 1.80 | 0.0902 | 0.2732 | 0.5470 | 0.0007 | 0.581 |
| 32 | 1.83 | 0.0927 | 0.2825 | 0.5660 | 0.0009 | 0.562 |
| 33 | 1.87 | 0.0769 | 0.2340 | 0.4688 | 0.0006 | 0.678 |
| 34 | 1.96 | 0.0873 | 0.2642 | 0.5290 | 0.0004 | 0.601 |
| 35 | 2.03 | 0.0806 | 0.2444 | 0.4894 | 0.0008 | 0.649 |
| 36 | 2.08 | 0.0798 | 0.2417 | 0.4840 | 0.0011 | 0.655 |
| 37 | 2.15 | 0.0737 | 0.2239 | 0.4485 | 0.0010 | 0.708 |
| 38 | 2.19 | 0.0930 | 0.2797 | 0.5596 | 0.0014 | 0.566 |
| 39 | 2.23 | 0.0867 | 0.2622 | 0.5249 | 0.0012 | 0.604 |
| 40 | 2.26 | 0.0742 | 0.2248 | 0.4500 | 0.0010 | 0.705 |
| 41 | 2.39 | 0.0877 | 0.2660 | 0.5328 | 0.0031 | 0.591 |
| 42 | 2.45 | 0.1229 | 0.3655 | 0.7304 | 0.0016 | 0.434 |
| 43 | 2.52 | 0.1091 | 0.3288 | 0.6581 | 0.0015 | 0.482 |
| 44 | 2.66 | 0.0871 | 0.2595 | 0.5187 | 0.0114 | 0.588 |
| 45 | 2.72 | 0.1124 | 0.3387 | 0.6777 | 0.0028 | 0.466 |
| 46 | 2.78 | 0.0837 | 0.2531 | 0.5068 | 0.0024 | 0.623 |
| 47 | 2.80 | 0.0992 | 0.2985 | 0.5974 | 0.0024 | 0.529 |
| 48 | 2.92 | 0.1095 | 0.3329 | 0.6669 | 0.0023 | 0.475 |
| 49 | 3.08 | 0.0744 | 0.2229 | 0.4458 | 0.0040 | 0.702 |
| 50 | 3.15 | 0.0533 | 0.1639 | 0.3288 | 0.0030 | 0.954 |
| 51 | 3.22 | 0.0893 | 0.2775 | 0.5576 | 0.0040 | 0.565 |
| 52 | 3.32 | 0.0725 | 0.2254 | 0.4529 | 0.0019 | 0.700 |
| 53 | 3.35 | 0.0795 | 0.2349 | 0.4693 | 0.0045 | 0.665 |
| 54 | 3.44 | 0.0675 | 0.1985 | 0.3964 | 0.0023 | 0.793 |
| 55 | 3.47 | 0.0684 | 0.2066 | 0.4138 | 0.0000 | 0.770 |
| 56 | 3.57 | 0.0941 | 0.2793 | 0.5581 | 0.0075 | 0.555 |
| 57 | 3.65 | 0.0723 | 0.2100 | 0.4187 | 0.0037 | 0.745 |
| 58 | 3.68 | 0.0529 | 0.1591 | 0.3190 | 0.0059 | 0.965 |
| 59 | 3.84 | 0.0730 | 0.2139 | 0.4270 | 0.0147 | 0.696 |
| 60 | 3.92 | 0.0886 | 0.2602 | 0.5195 | 0.0137 | 0.581 |
| 61 | 4.04 | 0.0923 | 0.2730 | 0.5453 | 0.0008 | 0.581 |
| 62 | 4.15 | 0.0500 | 0.1515 | 0.3037 | 0.0262 | 0.895 |
| 63 | 4.78 | 0.1174 | 0.3369 | 0.6710 | 0.0228 | 0.442 |
| 64 | 4.91 | 0.0984 | 0.2890 | 0.5771 | 0.0146 | 0.524 |
| 65 | 4.97 | 0.0827 | 0.2428 | 0.4850 | 0.0000 | 0.656 |
| 66 | 5.51 | 0.0752 | 0.2080 | 0.4127 | 0.0000 | 0.765 |
| 67 | 5.84 | 0.0853 | 0.2525 | 0.5054 | 0.0235 | 0.577 |
| 68 | 5.93 | 0.1140 | 0.3150 | 0.6248 | 0.0000 | 0.505 |
| 69 | 6.33 | 0.0824 | 0.2173 | 0.4288 | 0.0051 | 0.716 |
| 70 | 7.47 | 0.0315 | 0.0862 | 0.1709 | 0.0003 | 1.84 |
| 71 | 8.62 | 0.0352 | 0.0905 | 0.1779 | 0.0000 | 1.76 |
| 72 | 9.45 | 0.0233 | 0.0569 | 0.1111 | 0.0000 | 2.80 |

Over the whole mesh at 300 K, with the branches numbered by frequency and the means weighted by heat capacity:

| Branch | Mean THz | Heat capacity (kJ/(m³ K)) | Mean speed (km/s) | Mean width (THz) | Particle conductivity (mW/(m K)) |
| --- | --- | --- | --- | --- | --- |
| 1 | 0.40 | 18.9 | 0.715 | 0.0492 | 23.7 |
| 2 | 0.50 | 18.9 | 0.648 | 0.0550 | 19.2 |
| 3 | 0.60 | 18.9 | 0.491 | 0.0653 | 13.1 |
| 4 | 0.68 | 19.0 | 0.309 | 0.0789 | 1.9 |
| 5 | 0.73 | 19.0 | 0.267 | 0.0872 | 1.2 |
| 6 | 0.77 | 19.0 | 0.246 | 0.0845 | 1.2 |
| 7 | 0.80 | 19.0 | 0.174 | 0.0904 | 0.5 |
| 8 | 0.83 | 19.0 | 0.160 | 0.0900 | 0.4 |
| 9 | 0.86 | 19.0 | 0.180 | 0.0902 | 0.5 |
| 10 | 0.89 | 19.0 | 0.180 | 0.0897 | 0.5 |
| 11 | 0.93 | 19.0 | 0.167 | 0.0883 | 0.4 |
| 12 | 0.96 | 19.0 | 0.167 | 0.0897 | 0.4 |
| 13 | 0.99 | 19.0 | 0.207 | 0.0907 | 0.6 |
| 14 | 1.03 | 19.0 | 0.197 | 0.0912 | 0.5 |
| 15 | 1.06 | 19.0 | 0.184 | 0.0925 | 0.5 |
| 16 | 1.10 | 19.0 | 0.169 | 0.0952 | 0.4 |
| 17 | 1.14 | 19.0 | 0.173 | 0.0988 | 0.4 |
| 18 | 1.18 | 19.0 | 0.211 | 0.1102 | 0.5 |
| 19 | 1.23 | 18.9 | 0.226 | 0.1200 | 0.5 |
| 20 | 1.27 | 18.9 | 0.237 | 0.1346 | 0.6 |
| 21 | 1.33 | 18.9 | 0.218 | 0.1457 | 0.5 |
| 22 | 1.38 | 18.9 | 0.277 | 0.1675 | 0.6 |
| 23 | 1.44 | 18.9 | 0.223 | 0.1786 | 0.4 |
| 24 | 1.48 | 18.9 | 0.227 | 0.1951 | 0.4 |
| 25 | 1.54 | 18.9 | 0.275 | 0.2216 | 0.4 |
| 26 | 1.60 | 18.9 | 0.290 | 0.2289 | 0.5 |
| 27 | 1.64 | 18.9 | 0.258 | 0.2357 | 0.4 |
| 28 | 1.70 | 18.9 | 0.220 | 0.2376 | 0.3 |
| 29 | 1.76 | 18.9 | 0.162 | 0.2505 | 0.1 |
| 30 | 1.80 | 18.9 | 0.158 | 0.2479 | 0.1 |
| 31 | 1.84 | 18.9 | 0.170 | 0.2538 | 0.1 |
| 32 | 1.88 | 18.9 | 0.168 | 0.2473 | 0.1 |
| 33 | 1.92 | 18.9 | 0.180 | 0.2400 | 0.2 |
| 34 | 1.97 | 18.9 | 0.187 | 0.2356 | 0.2 |
| 35 | 2.03 | 18.8 | 0.210 | 0.2276 | 0.2 |
| 36 | 2.09 | 18.8 | 0.236 | 0.2226 | 0.3 |
| 37 | 2.15 | 18.8 | 0.210 | 0.2285 | 0.2 |
| 38 | 2.22 | 18.8 | 0.207 | 0.2561 | 0.2 |
| 39 | 2.26 | 18.8 | 0.187 | 0.2667 | 0.2 |
| 40 | 2.34 | 18.8 | 0.253 | 0.2684 | 0.3 |
| 41 | 2.42 | 18.8 | 0.189 | 0.2749 | 0.2 |
| 42 | 2.49 | 18.8 | 0.229 | 0.3155 | 0.2 |
| 43 | 2.57 | 18.7 | 0.225 | 0.3345 | 0.2 |
| 44 | 2.66 | 18.7 | 0.120 | 0.3086 | 0.1 |
| 45 | 2.71 | 18.7 | 0.157 | 0.3167 | 0.1 |
| 46 | 2.79 | 18.7 | 0.174 | 0.2847 | 0.1 |
| 47 | 2.85 | 18.7 | 0.164 | 0.2813 | 0.1 |
| 48 | 2.94 | 18.7 | 0.141 | 0.3114 | 0.1 |
| 49 | 3.06 | 18.6 | 0.143 | 0.2526 | 0.1 |
| 50 | 3.13 | 18.6 | 0.219 | 0.2144 | 0.3 |
| 51 | 3.22 | 18.6 | 0.140 | 0.2408 | 0.1 |
| 52 | 3.29 | 18.6 | 0.137 | 0.2216 | 0.1 |
| 53 | 3.35 | 18.6 | 0.156 | 0.2310 | 0.1 |
| 54 | 3.44 | 18.5 | 0.132 | 0.2054 | 0.1 |
| 55 | 3.51 | 18.5 | 0.150 | 0.2244 | 0.1 |
| 56 | 3.58 | 18.5 | 0.122 | 0.2453 | 0.1 |
| 57 | 3.67 | 18.5 | 0.150 | 0.1972 | 0.1 |
| 58 | 3.72 | 18.5 | 0.182 | 0.1912 | 0.2 |
| 59 | 3.84 | 18.4 | 0.128 | 0.2338 | 0.1 |
| 60 | 3.91 | 18.4 | 0.126 | 0.2356 | 0.1 |
| 61 | 4.00 | 18.4 | 0.121 | 0.3164 | 0.1 |
| 62 | 4.16 | 18.3 | 0.100 | 0.1891 | 0.1 |
| 63 | 4.74 | 18.1 | 0.134 | 0.4070 | 0.0 |
| 64 | 4.89 | 18.1 | 0.117 | 0.2722 | 0.1 |
| 65 | 5.03 | 18.0 | 0.161 | 0.2644 | 0.1 |
| 66 | 5.63 | 17.8 | 0.416 | 0.2736 | 0.7 |
| 67 | 5.87 | 17.7 | 0.145 | 0.2589 | 0.1 |
| 68 | 6.11 | 17.6 | 0.397 | 0.2430 | 0.7 |
| 69 | 6.38 | 17.4 | 0.217 | 0.2880 | 0.2 |
| 70 | 7.64 | 16.8 | 0.605 | 0.1258 | 3.1 |
| 71 | 8.75 | 16.2 | 0.384 | 0.1612 | 1.0 |
| 72 | 9.52 | 15.7 | 0.172 | 0.2643 | 0.1 |

The heat capacity comes to 1.34 MJ/(m³ K), and the last column to 0.0814 W/(m K). The mean mode moves at 0.22 km/s and has a width of 0.20 THz, against a mean spacing between branches of 9.58/72 = 0.13 THz. Weighted by the particle conductivity, the median speed is 0.99 km/s, the median lifetime 4.3 ps and the median mean free path 4.5 nm.

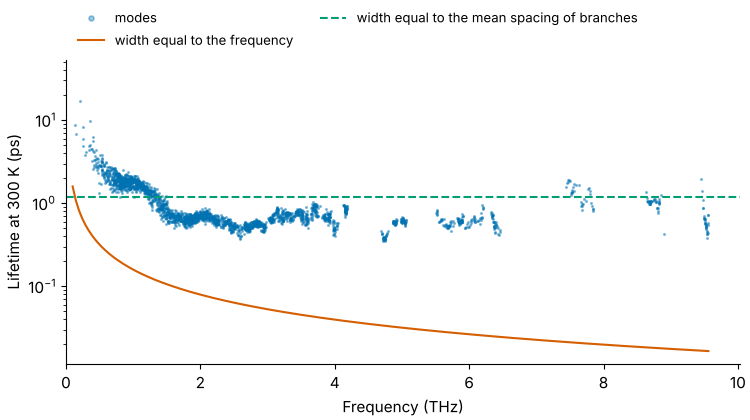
The lifetimes at 300 K of 2,500 modes of S1031, picked at random from the mesh's distinct wave vectors. Modes below the dashed line overlap their neighbours, as do some above it where branches crowd. Below the solid line a mode would hardly oscillate, and none of those drawn lies there.

#### The conductivity

Conductivities are in W/(m K). x, y and z are the Cartesian axes in which the conventional cell's unit vectors are a = (1.000, 0.000, 0.000), b = (−0.080, 0.997, 0.000), c = (−0.152, −0.183, 0.971).

| T (K) | xx | yy | zz | yz | xz | xy | Mean as particles | Mean between branches | Mean in total | Width ÷ frequency, capped at 100%, mean by heat capacity |
| --- | --- | --- | --- | --- | --- | --- | --- | --- | --- | --- |
| 50 | 0.556 | 0.561 | 0.519 | −0.104 | −0.058 | −0.015 | 0.483 | 0.062 | 0.545 | 1.6% |
| 100 | 0.346 | 0.343 | 0.317 | −0.052 | −0.020 | 0.002 | 0.236 | 0.100 | 0.335 | 3.2% |
| 150 | 0.285 | 0.280 | 0.260 | −0.036 | −0.010 | 0.006 | 0.159 | 0.116 | 0.275 | 4.8% |
| 200 | 0.254 | 0.250 | 0.233 | −0.029 | −0.005 | 0.007 | 0.121 | 0.125 | 0.246 | 6.3% |
| 300 | 0.223 | 0.220 | 0.208 | −0.022 | −0.001 | 0.008 | 0.081 | 0.136 | 0.217 | 9.4% |
| 400 | 0.208 | 0.206 | 0.196 | −0.019 | 0.001 | 0.008 | 0.061 | 0.142 | 0.204 | 12.5% |
| 500 | 0.200 | 0.198 | 0.190 | −0.017 | 0.001 | 0.008 | 0.049 | 0.147 | 0.196 | 15.6% |
| 600 | 0.194 | 0.193 | 0.186 | −0.016 | 0.002 | 0.008 | 0.041 | 0.150 | 0.191 | 18.7% |
| 750 | 0.190 | 0.188 | 0.182 | −0.014 | 0.002 | 0.008 | 0.033 | 0.153 | 0.186 | 23.4% |
| 900 | 0.186 | 0.184 | 0.179 | −0.013 | 0.002 | 0.007 | 0.028 | 0.156 | 0.183 | 28.0% |

At 300 K the principal values are 0.190, 0.221 and 0.240, and the terms between branches give 63% of the mean. From 300 to 600 K the mean goes as T to the power −0.18, where particles with a classical heat capacity would give −1. The value at 50 K hangs on few modes, and is the least sure.

With the heat capacity C, the mean conductivity gives the diffusivity κ/C, which sets how fast a change of temperature spreads, and the effusivity √(κC), which sets how much heat a surface takes up.

| T (K) | κ (W/(m K)) | C (MJ/(m³ K)) | Diffusivity (mm²/s) | Effusivity (W √s/(m² K)) |
| --- | --- | --- | --- | --- |
| 100 | 0.335 | 1.17 | 0.288 | 630 |
| 300 | 0.217 | 1.34 | 0.162 | 540 |
| 600 | 0.191 | 1.36 | 0.140 | 510 |

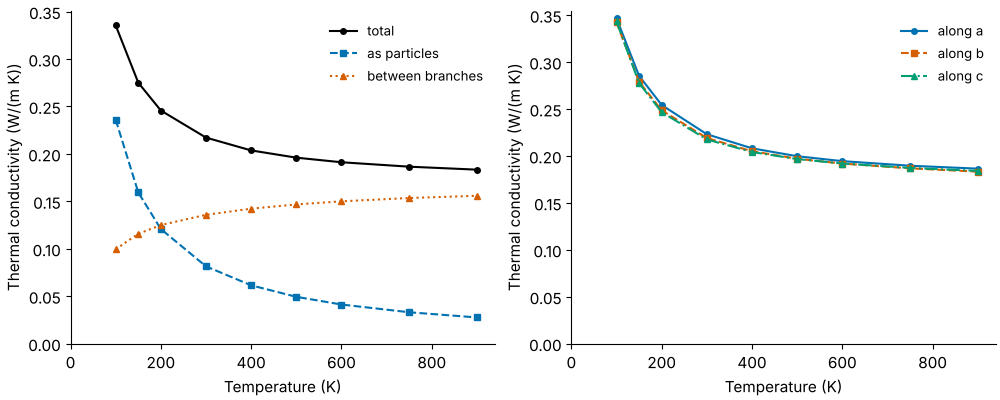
The lattice's thermal conductivity of S1031, from the first run (on a mesh, with Lorentzian lines), as the mean over directions with its two parts (left), and in total along the conventional cell's axes (right).

#### Which phonons carry it

| Frequency (THz) | Particle conductivity at 300 K (mW/(m K)) |
| --- | --- |
| 0.00 to 0.48 | 45.2 |
| 0.48 to 0.96 | 17.5 |
| 0.96 to 1.44 | 5.6 |
| 1.44 to 1.92 | 2.7 |
| 1.92 to 2.40 | 1.7 |
| 2.40 to 2.88 | 0.9 |
| 2.88 to 3.36 | 0.7 |
| 3.36 to 3.83 | 0.7 |
| 3.83 to 4.31 | 0.2 |
| 4.31 to 4.79 | 0.0 |
| 4.79 to 5.27 | 0.2 |
| 5.27 to 5.75 | 0.7 |
| 5.75 to 6.23 | 0.9 |
| 6.23 to 6.71 | 0.2 |
| 6.71 to 7.19 | 0.0 |
| 7.19 to 7.67 | 2.0 |
| 7.67 to 8.15 | 1.1 |
| 8.15 to 8.63 | 0.0 |
| 8.63 to 9.11 | 1.0 |
| 9.11 to 9.59 | 0.1 |

| Mean free path up to (nm) | Share of the particle conductivity |
| --- | --- |
| 0.060 | 0.2% |
| 0.12 | 2.2% |
| 0.24 | 8.3% |
| 0.48 | 17.6% |
| 0.96 | 27.2% |
| 1.9 | 35.7% |
| 3.9 | 45.8% |
| 7.7 | 61.6% |
| 15 | 79.1% |

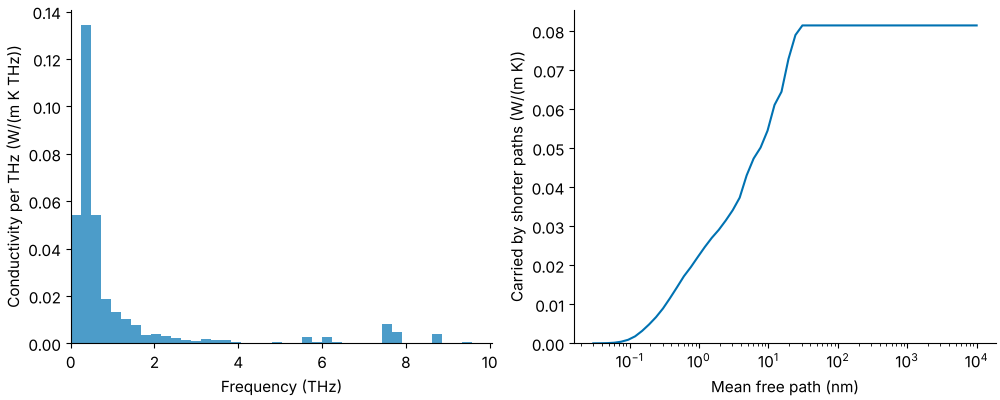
Which phonons of S1031 carry the particle part of the conductivity at 300 K, by frequency (left) and accumulated over mean free path (right). Half of it comes from under 0.4 THz, and half from paths shorter than 4.5 nm.

Walls a distance L apart add a rate of about v/L to each mode. This is the mean conductivity with them, taking the terms between branches as unchanged, beside that of an isotopically pure crystal.

| T (K) | Large crystal | L = 10 nm | L = 30 nm | L = 100 nm | L = 1,000 nm | No isotopes |
| --- | --- | --- | --- | --- | --- | --- |
| 100 | 0.335 | 0.209 | 0.253 | 0.295 | 0.330 | 0.337 |
| 300 | 0.217 | 0.190 | 0.203 | 0.212 | 0.217 | 0.218 |
| 600 | 0.191 | 0.182 | 0.187 | 0.190 | 0.191 | 0.192 |

#### Convergence

At 300 K, as means over directions in W/(m K):

| Run | Wave vectors | Range of the constants (Å) | As particles | Between branches | Total |
| --- | --- | --- | --- | --- | --- |
| Main | 252 | 7.00 | 0.081 | 0.136 | 0.217 |
| Coarser mesh | 100 | 7.00 | 0.071 | 0.136 | 0.207 |
| Coarser mesh and shorter range | 100 | 5.74 | 0.089 | 0.134 | 0.223 |

The runs' differences give an error bar on the mean at 300 K. Where the finer mesh gives more, what a mesh misses is taken to go as its spacing.

| Source | Arithmetic | Change (W/(m K)) |
| --- | --- | --- |
| Mesh, carried on to an endless one | (0.217 − 0.207)/(∛(252/100) − 1) | 0.028 |
| Range of the constants | 0.223 − 0.207 | 0.016 |

The root of the sum of their squares is 0.032 W/(m K).

A finite mesh misses the longest sound waves, and relaxation times treat collisions that keep the crystal momentum as if they resisted the flow. Both tend to make the value too low, and leaving out four-phonon scattering and defects makes it too high.

### The polymorph's values

At 300 K the mean is 0.22 ± 0.03 W/(m K). That bar is the mean's alone, and covers the mesh and the range of the third-order constants, but those constants weren't tested against DFT for S1031. It doesn't cover the harmonic supercell's size, four-phonon scattering, the shift of frequencies with temperature or defects, which may matter more.

At 300 K S1031 conducts 0.223, 0.219 and 0.218 W/(m K) along its conventional axes a, b and c. Half of its particle part comes from mean free paths under 4.5 nm, and grains of 30 nm would bring the mean down to 0.203 W/(m K).

The formula for the coherence counts beating within one layer, chain or molecular unit as flow, even where no force joins that unit to the next. So it can overstate the conductivity across weak bonds, and with it the mean, which the bar doesn't cover. In S1031 the modes' widths at 300 K average 9% of their frequencies, counting none as over 100%, and modes wider than their frequency hold 0.0% of the heat capacity. The theory takes the widths to be small, so the value is far rougher than its bar. With the force constants interpolated between the supercell's own wave vectors, S1031 has imaginary modes down to 0.10i THz, which are left out of any sum that meets them. At q = (−1/11, −1/11, −1/11) in the conventional cell's reciprocal axes, interpolation gives 0.10i THz, and a supercell that holds that wave vector gives 0.18 THz. So that mode is an artefact of the interpolation. The potential has no spins, so magnetic order, its heat capacity and its coupling to the lattice are left out. In S1031 54% of the rms force at 600 K isn't harmonic, so its values at that temperature and above are rough. For Tl in S1031 47% of the rms force isn't harmonic at 300 K, so that element's motion is rough from there. No separate long-range electric term is added to the phonons, so the splitting of longitudinal from transverse optical modes is missing at Γ and rough near it. The values are for a perfect crystal, and assume that the phase survives at each temperature.

The mesh misses the longest sound waves, which its part of the bar doesn't cover. In other structures that left the conductivity too low as a rule, most of all when cold. The Lorentzian lines also overstate the terms between branches, by up to 4% of the mean at 300 K in a rough test with damped oscillators, and by more when hot.

Further known sources of error: the Lorentzian lines, which overstate the terms between branches.

## Inelastic neutron scattering of polymorph S1031

The phonons here are calculated in the learned interatomic potential that was used for the structure search.

A neutron that creates a phonon loses that phonon's energy, so the scattering at each momentum transfer Q maps the spectrum. For one mode of angular frequency ω and eigenvector e, the strength is |Σ b·exp(−Q·U·Q/2)·(Q·e)/√m|²·(n + 1)·ħ/(2ω). Σ runs over the primitive cell's N atoms, b is the natural element's coherent scattering length in pymatgen's table, U the atom's mean square displacement, m its mass and n the mode's occupation. The dynamical matrix is taken at Q with the atoms' positions in its phases, so e already holds the phase factor through which the atoms interfere. S(Q, E) is the sum of the strengths in an energy bin, averaged over the directions of Q, and divided by N and by the bin's width. Modes under 0.1 THz are left out.

### Polymorph S1031

The phonons are the learned potential's, from a supercell of 192 atoms. In each of 40 shells of Q, 0.25 1/Å thick, 100 vectors were drawn at random. The table gives S(Q, E) in thousandths of fm² per meV and atom, averaged over ranges of Q in 1/Å. Empty rows are skipped. Below the optical modes the scattering comes from few of the vectors, and is the least sure. Warming fills the low modes, but its thermal factor also weakens every one-phonon line, so the warm spectrum can lie under the cold one at high energies.

| Energy (meV) | 20 K, Q 0 to 2 | 20 K, Q 2 to 4 | 20 K, Q 4 to 6 | 20 K, Q 6 to 8 | 20 K, Q 8 to 10 | 300 K, Q 2 to 10 |
| --- | --- | --- | --- | --- | --- | --- |
| 0.0 to 1.0 | 2.0 | 69.7 | 198.2 | 424.3 | 630.8 | 1048.4 |
| 1.0 to 2.1 | 11.3 | 172.6 | 445.4 | 830.7 | 1172.5 | 1672.1 |
| 2.1 to 3.1 | 18.6 | 234.5 | 570.2 | 1086.3 | 1451.5 | 1639.2 |
| 3.1 to 4.1 | 30.7 | 272.4 | 693.9 | 1259.7 | 1787.6 | 1505.1 |
| 4.1 to 5.2 | 19.0 | 158.4 | 415.5 | 752.6 | 1093.4 | 812.8 |
| 5.2 to 6.2 | 14.4 | 115.2 | 289.8 | 493.2 | 761.0 | 503.7 |
| 6.2 to 7.2 | 13.9 | 99.4 | 241.3 | 418.7 | 651.6 | 397.9 |
| 7.2 to 8.2 | 17.4 | 123.9 | 321.8 | 544.4 | 791.1 | 480.4 |
| 8.2 to 9.3 | 11.3 | 80.4 | 203.2 | 372.3 | 504.3 | 294.7 |
| 9.3 to 10.3 | 8.6 | 61.3 | 151.6 | 272.2 | 370.9 | 196.9 |
| 10.3 to 11.3 | 8.9 | 60.8 | 153.3 | 274.3 | 395.6 | 188.9 |
| 11.3 to 12.4 | 8.1 | 62.7 | 159.0 | 274.7 | 415.7 | 189.0 |
| 12.4 to 13.4 | 5.2 | 40.9 | 113.9 | 183.7 | 280.8 | 123.8 |
| 13.4 to 14.4 | 6.2 | 44.1 | 116.0 | 198.8 | 299.0 | 125.2 |
| 14.4 to 15.5 | 6.8 | 52.6 | 135.2 | 242.3 | 333.1 | 138.6 |
| 15.5 to 16.5 | 6.0 | 45.4 | 113.5 | 195.0 | 278.3 | 107.2 |
| 16.5 to 17.5 | 4.3 | 32.0 | 81.7 | 146.3 | 210.8 | 77.5 |
| 18.5 to 19.6 | 2.0 | 13.6 | 24.5 | 50.4 | 69.5 | 24.7 |
| 19.6 to 20.6 | 4.5 | 29.2 | 74.9 | 128.9 | 189.1 | 67.7 |
| 20.6 to 21.6 | 2.2 | 25.6 | 64.3 | 101.2 | 157.3 | 60.3 |
| 22.7 to 23.7 | 2.9 | 12.5 | 33.1 | 55.9 | 88.9 | 30.4 |
| 23.7 to 24.7 | 2.9 | 22.7 | 56.6 | 99.9 | 144.8 | 50.5 |
| 24.7 to 25.8 | 2.5 | 12.3 | 33.0 | 59.3 | 91.5 | 28.7 |
| 25.8 to 26.8 | 2.5 | 12.0 | 30.5 | 61.9 | 92.7 | 28.4 |
| 29.9 to 30.9 | 0.2 | 1.6 | 4.0 | 7.8 | 12.6 | 3.6 |
| 30.9 to 31.9 | 2.8 | 14.4 | 33.4 | 70.8 | 94.4 | 29.5 |
| 31.9 to 33.0 | 1.1 | 5.9 | 20.0 | 27.7 | 44.4 | 13.7 |
| 35.0 to 36.1 | 1.7 | 5.9 | 23.4 | 40.8 | 60.5 | 16.6 |
| 36.1 to 37.1 | 3.2 | 12.9 | 31.2 | 53.1 | 94.4 | 24.4 |
| 38.1 to 39.2 | 0.2 | 0.7 | 2.4 | 3.7 | 7.0 | 1.7 |
| 39.2 to 40.2 | 4.0 | 17.2 | 43.5 | 93.3 | 135.0 | 34.1 |

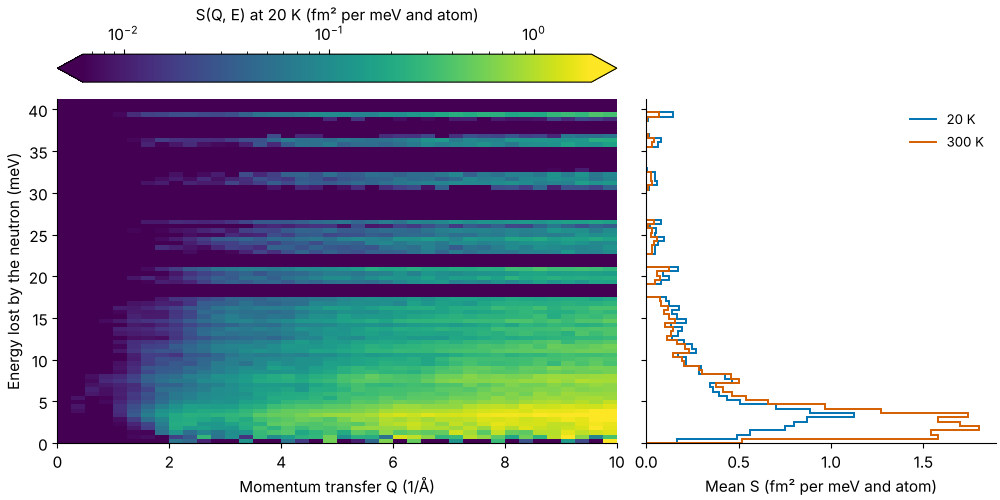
The coherent one-phonon scattering by a powder of S1031 at 20 K (left, on a logarithmic scale), and its mean over Q from 2 to 10 1/Å at two temperatures (right). The speckle comes from sampling 100 vectors in each shell of Q.

These are the peaks of the mean spectrum at 20 K. A peak is a bin, 0.52 meV wide, that stands over three combined standard errors above the dip between it and any higher one. The search starts after the first bin that lies wholly above 0.1 THz, and at most the ten highest are listed.

| Energy (meV) | THz | S (fm² per meV and atom) | Standard error of S over ten batches of directions |
| --- | --- | --- | --- |
| 3.3 | 0.81 | 1.1230 | ±0.0096 |
| 7.5 | 1.81 | 0.4629 | ±0.0052 |
| 11.1 | 2.68 | 0.2719 | ±0.0053 |
| 13.7 | 3.30 | 0.1922 | ±0.0040 |
| 14.7 | 3.55 | 0.2161 | ±0.0022 |
| 16.2 | 3.92 | 0.1759 | ±0.0033 |
| 19.8 | 4.80 | 0.1216 | ±0.0039 |
| 20.9 | 5.05 | 0.1742 | ±0.0039 |
| 24.5 | 5.92 | 0.0975 | ±0.0029 |
| 39.4 | 9.53 | 0.1445 | ±0.0032 |

### Limits

As a test, six supercells were drawn from the harmonic phonons' own distribution of displacements, with zero-point motion. This is the rms force that the harmonic constants miss in them, as a share of the whole, at the first of 100, 300 and 600 K where it passes 40%. A large share need not shift an element's mean frequency much.

| T (K) | All atoms of S1031 | Cl | Sc | Fe | Br | Tl |
| --- | --- | --- | --- | --- | --- | --- |
| 300 | 38% | 35% | 30% | 36% | 36% | 47% |
| 600 | 54% | 44% | 41% | 48% | 53% | 64% |

The bars cover the sampling alone. Incoherent scattering, absorption, scattering by several phonons and the modes' widths are left out, as is which Q and E an instrument can reach. With the force constants interpolated between the supercell's own wave vectors, S1031 has imaginary modes down to 0.10i THz, which are left out of any sum that meets them. At q = (−1/11, −1/11, −1/11) in the conventional cell's reciprocal axes, interpolation gives 0.10i THz, and a supercell that holds that wave vector gives 0.18 THz. So that mode is an artefact of the interpolation. In S1031 54% of the rms force at 600 K isn't harmonic, so its values at that temperature and above are rough. For Tl in S1031 47% of the rms force isn't harmonic at 300 K, so that element's motion is rough from there. No separate long-range electric term is added to the phonons, so the splitting of longitudinal from transverse optical modes is missing at Γ and rough near it. The potential has no spins, and magnetic scattering is left out.

## Powder patterns and thermal motion of polymorph S1031

DFT here is VASP in r²SCAN+rVV10.

The phonons here are calculated in the learned interatomic potential that was used for the structure search.

A powder pattern is how a laboratory would recognise the phase. The lines' places follow from the cell by Bragg's law, λ = 2d sin θ, and their strengths from the structure factor F = Σ f·exp(−2π² g·U·g)·exp(2πi g·r), summed over the atoms. Here g is the reciprocal vector of length 1/d, r an atom's place, U its tensor of mean square displacements, and f its scattering strength. For X-rays f starts at the atomic number and falls with sin θ/λ, and for neutrons it's a fixed length, which doesn't grow with the atomic number. Both come from standard tables for neutral, natural atoms. The wavelength is set to λ = 1.5406 Å (copper Kα₁) throughout.

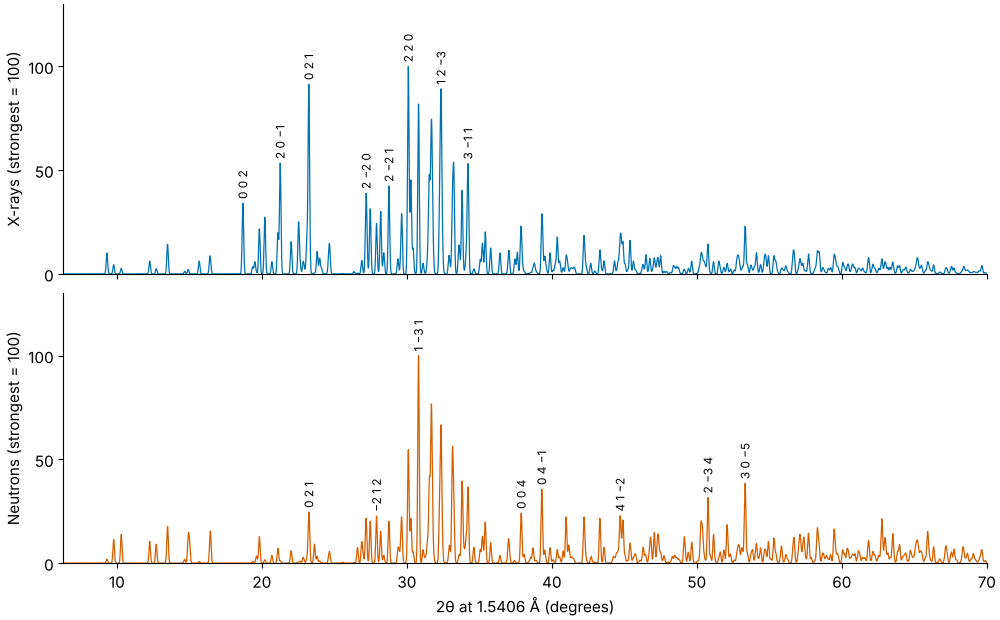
The calculated powder pattern of S1031, for X-rays (top) and neutrons (bottom). Lines are given a full width of 0.12°, and some strong peaks are labelled, in the conventional cell of S1031, by the reflection that adds the most at their top.

### Polymorph S1031

DFT's static cell, in P1, has a = 8.629, b = 9.089 and c = 9.672 Å, with α = 100.1°, β = 98.6° and γ = 94.3°. The thermal strain comes from the learned potential's phonons in twelve strained cells. To first order it is the elastic compliance times Σ E·γ/V, where E is a mode's energy with its zero-point part, γ its Grüneisen tensor and V the volume. At 300 K that gives 1.06%, 1.28% and 0.80% along a, b and c. The cell then has a = 8.720, b = 9.205 and c = 9.749 Å, with α = 99.4°, β = 98.6° and γ = 94.2°, which is 3.4% larger in volume. The fractional coordinates are left as DFT's.

#### Thermal motion

An atom of mass m has U = Σ E·e·e*/(m·ω²), averaged over the mesh's wave vectors and summed over the branches, where E is a mode's energy with its zero-point part and e the atom's part of its eigenvector. These come from the learned potential's harmonic phonons, on a mesh of 10×8×8. A finite mesh misses a little of the longest waves' motion. At 300 K the distinct sites have the following, in Å², with B = 8π²U for the mean.

| Element and Wyckoff letter | x | y | z | Least U | Middle | Greatest | Mean U | B |
| --- | --- | --- | --- | --- | --- | --- | --- | --- |
| Cl a | 0.0953 | 0.5586 | 0.2415 | 0.0187 | 0.0314 | 0.0434 | 0.0312 | 2.46 |
| Cl a | 0.2530 | 0.4168 | 0.5321 | 0.0199 | 0.0238 | 0.0400 | 0.0279 | 2.20 |
| Sc a | 0.1535 | 0.3072 | 0.2841 | 0.0175 | 0.0181 | 0.0258 | 0.0205 | 1.62 |
| Fe a | 0.8440 | 0.7018 | 0.7176 | 0.0193 | 0.0200 | 0.0263 | 0.0219 | 1.73 |
| Br a | 0.8711 | 0.2109 | 0.3276 | 0.0201 | 0.0298 | 0.0371 | 0.0290 | 2.29 |
| Br a | 0.7454 | 0.5826 | 0.4660 | 0.0198 | 0.0220 | 0.0387 | 0.0268 | 2.12 |
| Br a | 0.4472 | 0.2283 | 0.8236 | 0.0239 | 0.0330 | 0.0490 | 0.0353 | 2.79 |
| Br a | 0.9519 | 0.7929 | 0.9915 | 0.0190 | 0.0223 | 0.0304 | 0.0239 | 1.88 |
| Br a | 0.2489 | 0.0399 | 0.3379 | 0.0195 | 0.0268 | 0.0314 | 0.0259 | 2.05 |
| Br a | 0.7552 | 0.9582 | 0.6639 | 0.0199 | 0.0275 | 0.0309 | 0.0261 | 2.06 |
| Br a | 0.1166 | 0.7826 | 0.6747 | 0.0204 | 0.0302 | 0.0359 | 0.0288 | 2.28 |
| Br a | 0.4341 | 0.3471 | 0.2101 | 0.0182 | 0.0233 | 0.0616 | 0.0344 | 2.71 |
| Br a | 0.5727 | 0.6588 | 0.7887 | 0.0186 | 0.0225 | 0.0521 | 0.0311 | 2.45 |
| Br a | 0.0448 | 0.2072 | 0.0037 | 0.0178 | 0.0226 | 0.0320 | 0.0241 | 1.91 |
| Br a | 0.9068 | 0.4411 | 0.7594 | 0.0179 | 0.0276 | 0.0392 | 0.0282 | 2.23 |
| Br a | 0.5508 | 0.7791 | 0.1792 | 0.0235 | 0.0320 | 0.0473 | 0.0342 | 2.70 |
| Tl a | 0.7004 | 0.0283 | 0.9972 | 0.0270 | 0.0381 | 0.0474 | 0.0375 | 2.96 |
| Tl a | 0.2964 | 0.9703 | 0.9991 | 0.0269 | 0.0380 | 0.0484 | 0.0378 | 2.98 |
| Tl a | 0.4126 | 0.7291 | 0.4653 | 0.0319 | 0.0331 | 0.0517 | 0.0389 | 3.07 |
| Tl a | 0.5804 | 0.2673 | 0.5373 | 0.0291 | 0.0324 | 0.0523 | 0.0379 | 3.00 |
| Tl a | 0.0983 | 0.1505 | 0.6488 | 0.0289 | 0.0322 | 0.0414 | 0.0342 | 2.70 |
| Tl a | 0.7337 | 0.4849 | 0.0439 | 0.0343 | 0.0410 | 0.0583 | 0.0445 | 3.52 |
| Tl a | 0.9057 | 0.8493 | 0.3471 | 0.0281 | 0.0364 | 0.0455 | 0.0367 | 2.89 |
| Tl a | 0.2694 | 0.5238 | 0.9574 | 0.0335 | 0.0413 | 0.0603 | 0.0450 | 3.55 |

| T (K) | Mean U of Cl | Mean U of Sc | Mean U of Fe | Mean U of Br | Mean U of Tl |
| --- | --- | --- | --- | --- | --- |
| 0 | 0.0042 | 0.0026 | 0.0026 | 0.0030 | 0.0025 |
| 100 | 0.0108 | 0.0075 | 0.0079 | 0.0101 | 0.0132 |
| 200 | 0.0200 | 0.0139 | 0.0148 | 0.0195 | 0.0261 |
| 300 | 0.0295 | 0.0205 | 0.0219 | 0.0290 | 0.0391 |
| 400 | 0.0392 | 0.0272 | 0.0290 | 0.0386 | 0.0520 |
| 600 | 0.0585 | 0.0405 | 0.0434 | 0.0577 | 0.0780 |
| 900 | 0.0876 | 0.0607 | 0.0650 | 0.0865 | 0.1170 |

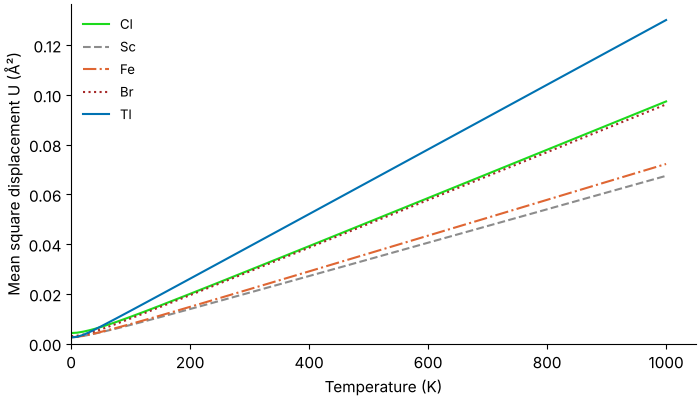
The harmonic mean square displacement along one direction in S1031, averaged over directions and over each element's atoms. What remains at 0 K is zero-point motion.

#### The strongest X-ray line, worked through

For 2 2 0, d = 2.9669 Å, so 2θ = 30.10° and sin θ/λ = 0.1685 per Å. Each element's sum is over its atoms in the calculated cell of 24, and holds their phases and thermal factors.

| Element | f (electrons) | Sum, real part | Imaginary part |
| --- | --- | --- | --- |
| Cl | 12.98 | −0.833 | 1.664 |
| Sc | 16.07 | 0.846 | −0.455 |
| Fe | 21.15 | 0.802 | 0.521 |
| Br | 29.20 | −6.470 | −1.918 |
| Tl | 71.37 | −5.800 | −0.089 |

Adding f times each sum gives |F| = 584.3 electrons. The line's strength is |F|² times the number of equivalent reflections, 2, times the Lorentz and polarisation factor (1 + cos²2θ)/(sin²θ·cos θ) = 26.9. Neutrons have the same form without the factor 1 + cos²2θ.

#### Lines

From 2θ = 3.1° to 70°, 403 distinct reflections reach 1% of the strongest for X-rays or for neutrons. These are the 150 strongest. Reflections that overlap are listed apart.

| h k l | d (Å) | 2θ (°) | Equivalents | X-ray F (electrons) | X-ray strength (strongest = 100) | Neutron F (fm) | Neutron strength (strongest = 100) |
| --- | --- | --- | --- | --- | --- | --- | --- |
| 0 0 1 | 9.4872 | 9.31 | 2 | 59.5 | 11.6 | 5.6 | 1.9 |
| 0 1 0 | 9.0360 | 9.78 | 2 | 41.5 | 5.1 | 14.3 | 11.4 |
| 1 0 0 | 8.5793 | 10.30 | 2 | 34.3 | 3.2 | 16.6 | 13.8 |
| 0 1 −1 | 7.2109 | 12.26 | 2 | 61.7 | 7.1 | 17.2 | 10.5 |
| 1 0 −1 | 6.9573 | 12.71 | 2 | 40.8 | 2.9 | 16.6 | 9.1 |
| 1 −1 0 | 6.5560 | 13.50 | 2 | 102.9 | 16.4 | 24.6 | 17.7 |
| 1 1 0 | 5.9338 | 14.92 | 2 | 44.4 | 2.5 | 22.0 | 11.6 |
| 1 0 1 | 5.8994 | 15.01 | 2 | 9.8 | 0.1 | 19.9 | 9.4 |
| 1 1 −1 | 5.6480 | 15.68 | 2 | 78.8 | 7.1 | 6.0 | 0.8 |
| −1 1 1 | 5.3865 | 16.44 | 2 | 81.0 | 6.8 | 27.5 | 15.0 |
| 0 0 2 | 4.7436 | 18.69 | 2 | 221.8 | 39.1 | 0.7 | 0.0 |
| 0 1 −2 | 4.5437 | 19.52 | 2 | 95.8 | 6.7 | 5.4 | 0.4 |
| 1 0 −2 | 4.4742 | 19.83 | 2 | 188.4 | 25.0 | 30.4 | 12.7 |
| 0 2 −1 | 4.3917 | 20.20 | 2 | 215.3 | 31.4 | 11.1 | 1.7 |
| 2 0 0 | 4.2897 | 20.69 | 2 | 102.8 | 6.8 | 17.1 | 3.7 |
| 1 1 −2 | 4.2064 | 21.10 | 2 | 190.6 | 22.5 | 24.1 | 7.1 |
| 2 0 −1 | 4.1746 | 21.27 | 2 | 310.3 | 58.6 | 5.5 | 0.4 |
| 2 −1 0 | 4.0338 | 22.02 | 2 | 177.4 | 17.8 | 23.1 | 6.0 |
| 1 −2 1 | 3.9425 | 22.53 | 2 | 229.1 | 28.3 | 7.6 | 0.6 |
| 1 0 2 | 3.8895 | 22.85 | 2 | 106.6 | 6.0 | 15.6 | 2.6 |
| 1 −1 2 | 3.8482 | 23.09 | 2 | 165.4 | 14.0 | 10.9 | 1.2 |
| 0 2 1 | 3.8249 | 23.24 | 2 | 437.8 | 97.0 | 44.1 | 19.7 |
| −2 1 1 | 3.8175 | 23.28 | 2 | 137.2 | 9.5 | 25.4 | 6.5 |
| 2 1 −1 | 3.7626 | 23.63 | 2 | 37.9 | 0.7 | 30.5 | 9.2 |
| 2 1 0 | 3.7339 | 23.81 | 2 | 160.4 | 12.4 | 18.5 | 3.3 |
| −1 2 1 | 3.7071 | 23.99 | 2 | 134.7 | 8.6 | 10.1 | 1.0 |
| 2 −1 1 | 3.6152 | 24.61 | 2 | 120.0 | 6.5 | 14.8 | 2.0 |
| 0 2 −2 | 3.6055 | 24.67 | 2 | 174.6 | 13.6 | 22.6 | 4.6 |
| 1 1 2 | 3.3489 | 26.60 | 2 | 35.3 | 0.5 | 31.1 | 7.5 |
| 1 2 1 | 3.3130 | 26.89 | 2 | 141.0 | 7.4 | 36.1 | 10.0 |
| 2 −2 0 | 3.2780 | 27.18 | 2 | 318.0 | 36.8 | 52.0 | 20.2 |
| 1 −2 2 | 3.2712 | 27.24 | 2 | 190.4 | 13.1 | 18.3 | 2.5 |
| 2 1 1 | 3.2438 | 27.47 | 2 | 318.1 | 36.0 | 52.5 | 20.2 |
| −2 1 2 | 3.1943 | 27.91 | 2 | 284.9 | 27.9 | 56.5 | 22.8 |
| 0 0 3 | 3.1624 | 28.20 | 2 | 304.1 | 31.1 | 44.8 | 14.0 |
| 1 0 −3 | 3.1393 | 28.41 | 2 | 188.0 | 11.7 | 23.5 | 3.8 |
| 1 1 −3 | 3.1023 | 28.75 | 2 | 200.5 | 13.0 | 40.1 | 10.9 |
| 2 −2 1 | 3.1009 | 28.77 | 2 | 333.1 | 35.8 | 36.6 | 9.0 |
| 2 2 −1 | 3.0374 | 29.38 | 2 | 163.4 | 8.2 | 29.5 | 5.6 |
| 0 2 2 | 3.0160 | 29.60 | 2 | 142.8 | 6.2 | 34.1 | 7.4 |
| −1 2 2 | 3.0108 | 29.65 | 2 | 299.0 | 27.0 | 52.0 | 17.2 |
| 2 2 0 | 2.9669 | 30.10 | 2 | 584.3 | 100.0 | 84.9 | 44.6 |
| 2 −1 2 | 2.9644 | 30.12 | 2 | 235.7 | 16.2 | 42.5 | 11.2 |
| 2 0 2 | 2.9497 | 30.28 | 2 | 422.0 | 51.5 | 59.0 | 21.2 |
| 1 −3 0 | 2.9347 | 30.43 | 2 | 220.4 | 13.9 | 29.7 | 5.3 |
| 1 −3 1 | 2.9003 | 30.80 | 2 | 580.5 | 93.9 | 130.0 | 100.0 |
| 3 0 −1 | 2.8715 | 31.12 | 2 | 147.4 | 5.9 | 33.1 | 6.4 |
| −1 1 3 | 2.8452 | 31.42 | 2 | 151.9 | 6.2 | 36.5 | 7.6 |
| 0 2 −3 | 2.8372 | 31.51 | 2 | 260.0 | 17.9 | 32.4 | 5.9 |
| 0 1 3 | 2.8328 | 31.56 | 2 | 386.4 | 39.5 | 77.9 | 34.4 |
| 2 2 −2 | 2.8240 | 31.66 | 2 | 285.2 | 21.4 | 46.9 | 12.4 |
| 1 0 3 | 2.8207 | 31.70 | 2 | 462.8 | 56.1 | 104.3 | 61.0 |
| 1 3 −1 | 2.8148 | 31.76 | 2 | 335.3 | 29.3 | 48.1 | 12.9 |
| 2 0 −3 | 2.7723 | 32.27 | 2 | 355.3 | 31.8 | 65.3 | 23.2 |
| 1 2 −3 | 2.7646 | 32.36 | 2 | 603.5 | 91.3 | 104.7 | 59.2 |
| 1 3 0 | 2.7575 | 32.44 | 2 | 265.3 | 17.5 | 41.8 | 9.4 |
| 2 1 −3 | 2.7204 | 32.90 | 2 | 175.0 | 7.4 | 25.3 | 3.4 |
| −1 3 1 | 2.7160 | 32.95 | 2 | 134.4 | 4.3 | 35.3 | 6.5 |
| 3 1 −1 | 2.7007 | 33.14 | 2 | 364.4 | 31.6 | 96.6 | 48.2 |
| −2 2 2 | 2.6932 | 33.24 | 2 | 474.0 | 53.1 | 69.9 | 25.1 |
| 2 1 2 | 2.6672 | 33.57 | 2 | 212.5 | 10.4 | 18.2 | 1.7 |
| 2 2 1 | 2.6627 | 33.63 | 2 | 189.2 | 8.2 | 24.9 | 3.1 |
| 3 0 −2 | 2.6491 | 33.81 | 2 | 449.3 | 46.0 | 87.1 | 37.7 |
| 1 −2 3 | 2.6281 | 34.09 | 2 | 196.5 | 8.6 | 46.8 | 10.7 |
| 3 0 1 | 2.6217 | 34.17 | 2 | 248.6 | 13.8 | 29.8 | 4.3 |
| 3 −1 1 | 2.6179 | 34.22 | 2 | 482.0 | 51.6 | 83.1 | 33.6 |
| 2 −3 0 | 2.5892 | 34.62 | 2 | 103.9 | 2.3 | 38.6 | 7.1 |
| 1 1 3 | 2.5575 | 35.06 | 2 | 193.9 | 7.9 | 37.6 | 6.6 |
| 3 1 −2 | 2.5466 | 35.21 | 2 | 285.0 | 16.9 | 52.7 | 12.8 |
| 3 −2 0 | 2.5330 | 35.41 | 2 | 331.1 | 22.6 | 63.9 | 18.6 |
| 1 3 1 | 2.5075 | 35.78 | 2 | 267.1 | 14.4 | 46.9 | 9.8 |
| −2 3 1 | 2.4650 | 36.42 | 2 | 169.5 | 5.6 | 23.3 | 2.4 |
| 2 2 −3 | 2.4647 | 36.42 | 2 | 176.6 | 6.0 | 17.8 | 1.4 |
| 3 1 1 | 2.4284 | 36.99 | 2 | 122.8 | 2.8 | 39.8 | 6.7 |
| −1 2 3 | 2.4248 | 37.05 | 2 | 246.7 | 11.4 | 40.8 | 7.0 |
| 0 2 3 | 2.3991 | 37.46 | 2 | 201.1 | 7.4 | 3.4 | 0.0 |
| 1 0 −4 | 2.3891 | 37.62 | 2 | 257.8 | 12.0 | 3.8 | 0.1 |
| 3 2 −1 | 2.3741 | 37.87 | 2 | 276.6 | 13.6 | 48.4 | 9.5 |
| 0 0 4 | 2.3718 | 37.90 | 2 | 247.1 | 10.8 | 62.1 | 15.6 |
| 2 −3 2 | 2.3250 | 38.70 | 2 | 133.2 | 3.0 | 43.3 | 7.3 |
| 3 0 −3 | 2.3191 | 38.80 | 2 | 180.3 | 5.5 | 8.8 | 0.3 |
| 0 4 −1 | 2.2908 | 39.30 | 2 | 319.3 | 16.7 | 81.2 | 24.9 |
| 1 −3 3 | 2.2877 | 39.35 | 2 | 308.0 | 15.5 | 23.1 | 2.0 |
| −3 2 2 | 2.2787 | 39.52 | 2 | 212.6 | 7.3 | 27.4 | 2.8 |
| 0 4 0 | 2.2590 | 39.87 | 2 | 265.0 | 11.1 | 44.3 | 7.2 |
| 1 −1 4 | 2.2323 | 40.37 | 2 | 318.2 | 15.6 | 22.3 | 1.8 |
| −2 3 2 | 2.2238 | 40.53 | 2 | 205.1 | 6.4 | 28.2 | 2.8 |
| 1 2 3 | 2.2110 | 40.78 | 2 | 150.3 | 3.4 | 40.7 | 5.9 |
| 0 1 4 | 2.2005 | 40.98 | 2 | 242.5 | 8.8 | 79.4 | 22.1 |
| 0 4 −2 | 2.1959 | 41.07 | 2 | 200.4 | 6.0 | 13.5 | 0.6 |
| 2 1 3 | 2.1910 | 41.17 | 2 | 58.6 | 0.5 | 47.9 | 8.0 |
| 1 −2 4 | 2.1401 | 42.19 | 2 | 155.1 | 3.4 | 43.0 | 6.2 |
| 2 3 −3 | 2.1388 | 42.22 | 2 | 254.2 | 9.0 | 41.2 | 5.6 |
| 1 −4 2 | 2.1379 | 42.24 | 2 | 185.9 | 4.8 | 57.4 | 11.0 |
| 4 0 −2 | 2.0873 | 43.31 | 2 | 313.1 | 12.9 | 79.0 | 19.8 |
| 2 −4 1 | 2.0742 | 43.60 | 2 | 236.2 | 7.2 | 49.3 | 7.6 |
| −4 1 2 | 2.0423 | 44.32 | 2 | 209.0 | 5.5 | 25.2 | 1.9 |
| 1 3 −4 | 2.0260 | 44.69 | 2 | 273.8 | 9.2 | 49.6 | 7.4 |
| 4 1 −2 | 2.0253 | 44.71 | 2 | 232.4 | 6.6 | 66.4 | 13.3 |
| 4 0 1 | 2.0218 | 44.79 | 2 | 329.1 | 13.2 | 44.8 | 6.0 |
| 4 −2 0 | 2.0169 | 44.91 | 2 | 367.2 | 16.4 | 81.6 | 19.9 |
| 3 −1 3 | 1.9969 | 45.38 | 2 | 290.8 | 10.0 | 44.9 | 5.9 |
| 3 3 −2 | 1.9957 | 45.41 | 2 | 278.6 | 9.2 | 33.5 | 3.3 |
| 3 −3 2 | 1.9869 | 45.62 | 2 | 243.7 | 7.0 | 28.9 | 2.4 |
| 1 −3 4 | 1.9592 | 46.30 | 2 | 194.9 | 4.3 | 50.2 | 7.1 |
| 2 2 3 | 1.9515 | 46.50 | 2 | 302.1 | 10.2 | 24.0 | 1.6 |
| 2 4 −2 | 1.9385 | 46.83 | 2 | 52.7 | 0.3 | 60.8 | 10.3 |
| −1 4 2 | 1.9293 | 47.06 | 2 | 274.8 | 8.3 | 71.7 | 14.2 |
| 2 4 0 | 1.9215 | 47.27 | 2 | 191.1 | 4.0 | 46.2 | 5.8 |
| 3 2 2 | 1.9180 | 47.36 | 2 | 107.6 | 1.2 | 45.3 | 5.6 |
| 0 4 2 | 1.9125 | 47.50 | 2 | 291.8 | 9.1 | 37.3 | 3.8 |
| 2 0 −5 | 1.8514 | 49.17 | 2 | 92.2 | 0.8 | 53.4 | 7.3 |
| 2 4 −3 | 1.8346 | 49.65 | 2 | 236.0 | 5.4 | 61.2 | 9.4 |
| −4 3 1 | 1.8133 | 50.28 | 2 | 244.6 | 5.6 | 78.9 | 15.3 |
| 1 4 2 | 1.8097 | 50.38 | 2 | 272.3 | 6.9 | 76.7 | 14.4 |
| 2 −3 4 | 1.7969 | 50.77 | 2 | 391.2 | 14.1 | 107.7 | 28.1 |
| 1 −2 5 | 1.7842 | 51.15 | 2 | 258.3 | 6.0 | 75.0 | 13.5 |
| 4 1 2 | 1.7544 | 52.09 | 2 | 257.7 | 5.8 | 88.8 | 18.3 |
| 1 5 0 | 1.7339 | 52.75 | 2 | 271.6 | 6.2 | 37.0 | 3.1 |
| −4 3 2 | 1.7311 | 52.84 | 2 | 281.8 | 6.7 | 39.5 | 3.5 |
| −1 5 1 | 1.7287 | 52.92 | 2 | 254.5 | 5.4 | 53.5 | 6.5 |
| 3 1 −5 | 1.7180 | 53.28 | 2 | 148.1 | 1.8 | 51.7 | 6.0 |
| 3 0 −5 | 1.7163 | 53.34 | 2 | 525.2 | 22.7 | 120.6 | 32.5 |
| 0 4 3 | 1.7014 | 53.84 | 2 | 140.9 | 1.6 | 52.4 | 6.1 |
| 1 −3 5 | 1.6851 | 54.40 | 2 | 240.0 | 4.5 | 55.5 | 6.7 |
| −1 2 5 | 1.6754 | 54.75 | 2 | 301.1 | 7.0 | 37.6 | 3.0 |
| 3 4 −3 | 1.6593 | 55.32 | 2 | 330.9 | 8.3 | 72.1 | 11.0 |
| 4 −2 3 | 1.6451 | 55.84 | 2 | 204.1 | 3.1 | 60.9 | 7.7 |
| 5 0 −3 | 1.6241 | 56.62 | 2 | 347.4 | 8.7 | 49.2 | 4.9 |
| 4 2 2 | 1.6219 | 56.71 | 2 | 369.2 | 9.7 | 72.1 | 10.5 |
| −4 3 3 | 1.6106 | 57.14 | 2 | 181.1 | 2.3 | 52.6 | 5.6 |
| −3 3 4 | 1.6049 | 57.37 | 2 | 111.7 | 0.9 | 57.0 | 6.5 |
| 3 −5 1 | 1.5961 | 57.71 | 2 | 376.6 | 9.7 | 76.3 | 11.5 |
| 0 0 6 | 1.5812 | 58.31 | 2 | 290.8 | 5.7 | 53.0 | 5.4 |
| 2 5 −3 | 1.5810 | 58.32 | 2 | 164.8 | 1.8 | 53.4 | 5.5 |
| 0 5 −4 | 1.5783 | 58.42 | 2 | 278.1 | 5.2 | 59.4 | 6.8 |
| 5 2 −2 | 1.5774 | 58.46 | 2 | 309.8 | 6.4 | 29.1 | 1.6 |
| −5 3 1 | 1.5529 | 59.48 | 2 | 281.3 | 5.1 | 75.1 | 10.6 |
| 4 3 −4 | 1.5392 | 60.06 | 2 | 298.2 | 5.6 | 57.2 | 6.1 |
| 2 5 1 | 1.5321 | 60.37 | 2 | 143.5 | 1.3 | 57.3 | 6.0 |
| 4 4 −3 | 1.4801 | 62.72 | 2 | 239.8 | 3.3 | 65.4 | 7.5 |
| 2 3 −6 | 1.4789 | 62.78 | 2 | 324.2 | 6.0 | 98.3 | 16.8 |
| −4 3 4 | 1.4752 | 62.95 | 2 | 243.7 | 3.4 | 65.7 | 7.5 |
| 3 5 0 | 1.4634 | 63.52 | 2 | 185.9 | 1.9 | 62.4 | 6.7 |
| 2 2 5 | 1.4540 | 63.98 | 2 | 270.4 | 4.0 | 59.7 | 6.0 |
| 6 0 0 | 1.4299 | 65.19 | 2 | 305.3 | 4.9 | 62.6 | 6.4 |
| 5 −2 3 | 1.4160 | 65.91 | 2 | 250.1 | 3.2 | 83.4 | 11.3 |
| 2 6 −1 | 1.4081 | 66.33 | 2 | 275.3 | 3.8 | 58.9 | 5.6 |
| 2 4 −6 | 1.3823 | 67.73 | 2 | 214.7 | 2.2 | 63.3 | 6.2 |
| 6 1 −3 | 1.3714 | 68.35 | 2 | 128.3 | 0.8 | 62.3 | 6.0 |

### Limits

As a test, six supercells were drawn from the harmonic phonons' own distribution of displacements, with zero-point motion. This is the rms force that the harmonic constants miss in them, as a share of the whole, at the first of 100, 300 and 600 K where it passes 40%. A large share need not shift an element's mean frequency much.

| T (K) | All atoms of S1031 | Cl | Sc | Fe | Br | Tl |
| --- | --- | --- | --- | --- | --- | --- |
| 300 | 38% | 35% | 30% | 36% | 36% | 47% |
| 600 | 54% | 44% | 41% | 48% | 53% | 64% |

Texture, absorption, anomalous scattering and diffuse scattering are left out. The neutron pattern is the nuclei's alone, with no magnetic lines. With the force constants interpolated between the supercell's own wave vectors, S1031 has imaginary modes down to 0.10i THz, which are left out of any sum that meets them. At q = (−1/11, −1/11, −1/11) in the conventional cell's reciprocal axes, interpolation gives 0.10i THz, and a supercell that holds that wave vector gives 0.18 THz. So that mode is an artefact of the interpolation. In S1031 54% of the rms force at 600 K isn't harmonic, so its values at that temperature and above are rough. For Tl in S1031 47% of the rms force isn't harmonic at 300 K, so that element's motion is rough from there. No separate long-range electric term is added to the phonons, so the splitting of longitudinal from transverse optical modes is missing at Γ and rough near it. Fluorescence from Fe would raise the background at this wavelength (copper Kα₁).

## Local structure and the atoms' vibrations of polymorph S1031

The phonons here are calculated in the learned interatomic potential that was used for the structure search.

Total scattering and X-ray absorption fine structure see distances between atoms, blurred by vibration. Neighbours tend to move together, so the blur is less than their separate motions would give. For two atoms joined by the unit vector d, the mean square relative displacement is σ² = d·U₁·d + d·U₂·d − 2⟨(d·u₁)(d·u₂)⟩, where U is an atom's own mean square displacement and the last term is summed over all the phonons with their phases.

### Polymorph S1031

The phonons are the learned potential's, from a supercell of 192 atoms and a mesh of 10×8×8 wave vectors. Distances are those of its static structure, with no thermal expansion.

#### Near contacts

Each row is a set of contacts that symmetry makes equal, in the first shell of its two elements. Two elements are listed if their shortest distance is within 1.25 times the larger of their nearest-neighbour distances. A shell ends at the widest gap in their distances that begins within 1.35 times the shortest. σ² is in Å². The last column is the share of the two atoms' separate motion at 300 K that their moving together removes.

| Pair | Length (Å) | In the primitive cell | σ² at 20 K | σ² at 100 K | σ² at 200 K | σ² at 300 K | σ² at 450 K | σ² at 600 K | Correlation |
| --- | --- | --- | --- | --- | --- | --- | --- | --- | --- |
| Sc–Cl | 2.423 | 1 | 0.0028 | 0.0030 | 0.0038 | 0.0049 | 0.0068 | 0.0088 | 88% |
| Sc–Cl | 2.455 | 1 | 0.0030 | 0.0033 | 0.0042 | 0.0056 | 0.0079 | 0.0102 | 85% |
| Tl–Cl | 3.119 | 1 | 0.0051 | 0.0095 | 0.0170 | 0.0250 | 0.0372 | 0.0494 | 55% |
| Tl–Cl | 3.207 | 1 | 0.0062 | 0.0127 | 0.0234 | 0.0346 | 0.0515 | 0.0685 | 53% |
| Tl–Cl | 3.252 | 1 | 0.0059 | 0.0129 | 0.0239 | 0.0352 | 0.0525 | 0.0698 | 43% |
| Tl–Cl | 3.272 | 1 | 0.0073 | 0.0172 | 0.0324 | 0.0481 | 0.0718 | 0.0956 | 49% |
| Tl–Cl | 3.307 | 1 | 0.0061 | 0.0154 | 0.0291 | 0.0431 | 0.0643 | 0.0856 | 40% |
| Tl–Cl | 3.319 | 1 | 0.0069 | 0.0154 | 0.0289 | 0.0428 | 0.0639 | 0.0850 | 40% |
| Tl–Cl | 3.349 | 1 | 0.0073 | 0.0179 | 0.0338 | 0.0502 | 0.0749 | 0.0997 | 30% |
| Tl–Cl | 4.044 | 1 | 0.0080 | 0.0253 | 0.0488 | 0.0726 | 0.1086 | 0.1446 | 4% |
| Sc–Br | 2.631 | 1 | 0.0027 | 0.0032 | 0.0047 | 0.0065 | 0.0094 | 0.0123 | 85% |
| Sc–Br | 2.633 | 1 | 0.0027 | 0.0032 | 0.0047 | 0.0065 | 0.0094 | 0.0124 | 84% |
| Sc–Br | 2.691 | 1 | 0.0029 | 0.0036 | 0.0055 | 0.0078 | 0.0113 | 0.0149 | 81% |
| Sc–Br | 2.719 | 1 | 0.0032 | 0.0042 | 0.0065 | 0.0092 | 0.0135 | 0.0178 | 76% |
| Fe–Br | 2.480 | 1 | 0.0026 | 0.0031 | 0.0047 | 0.0065 | 0.0095 | 0.0125 | 84% |
| Fe–Br | 2.521 | 1 | 0.0029 | 0.0037 | 0.0058 | 0.0082 | 0.0119 | 0.0158 | 81% |
| Fe–Br | 2.544 | 1 | 0.0030 | 0.0039 | 0.0063 | 0.0089 | 0.0130 | 0.0172 | 78% |
| Fe–Br | 2.551 | 1 | 0.0030 | 0.0041 | 0.0066 | 0.0094 | 0.0137 | 0.0181 | 79% |
| Fe–Br | 2.613 | 1 | 0.0036 | 0.0055 | 0.0092 | 0.0134 | 0.0197 | 0.0261 | 68% |
| Fe–Br | 2.622 | 1 | 0.0035 | 0.0052 | 0.0089 | 0.0128 | 0.0188 | 0.0250 | 69% |
| Tl–Br | 3.130 | 1 | 0.0037 | 0.0077 | 0.0144 | 0.0213 | 0.0317 | 0.0422 | 65% |
| Tl–Br | 3.139 | 1 | 0.0037 | 0.0077 | 0.0144 | 0.0214 | 0.0319 | 0.0424 | 65% |
| Tl–Br | 3.144 | 1 | 0.0035 | 0.0074 | 0.0137 | 0.0203 | 0.0302 | 0.0402 | 64% |
| Tl–Br | 3.173 | 1 | 0.0044 | 0.0100 | 0.0190 | 0.0282 | 0.0421 | 0.0560 | 60% |
| Tl–Br | 3.188 | 1 | 0.0045 | 0.0108 | 0.0206 | 0.0305 | 0.0456 | 0.0607 | 57% |
| Tl–Br | 3.200 | 1 | 0.0042 | 0.0096 | 0.0181 | 0.0269 | 0.0401 | 0.0534 | 56% |
| Tl–Br | 3.235 | 1 | 0.0042 | 0.0098 | 0.0185 | 0.0274 | 0.0410 | 0.0545 | 62% |
| Tl–Br | 3.237 | 1 | 0.0042 | 0.0102 | 0.0194 | 0.0289 | 0.0431 | 0.0574 | 48% |
| Tl–Br | 3.250 | 1 | 0.0046 | 0.0112 | 0.0214 | 0.0319 | 0.0476 | 0.0634 | 49% |
| Tl–Br | 3.253 | 1 | 0.0042 | 0.0101 | 0.0192 | 0.0285 | 0.0426 | 0.0567 | 49% |
| Tl–Br | 3.266 | 1 | 0.0047 | 0.0118 | 0.0225 | 0.0335 | 0.0501 | 0.0666 | 54% |
| Tl–Br | 3.270 | 1 | 0.0047 | 0.0118 | 0.0226 | 0.0336 | 0.0502 | 0.0669 | 62% |
| Tl–Br | 3.290 | 1 | 0.0049 | 0.0126 | 0.0241 | 0.0359 | 0.0536 | 0.0714 | 50% |
| Tl–Br | 3.300 | 1 | 0.0052 | 0.0140 | 0.0270 | 0.0403 | 0.0602 | 0.0802 | 39% |
| Tl–Br | 3.310 | 1 | 0.0042 | 0.0101 | 0.0192 | 0.0285 | 0.0426 | 0.0567 | 52% |
| Tl–Br | 3.315 | 1 | 0.0053 | 0.0146 | 0.0282 | 0.0420 | 0.0628 | 0.0837 | 40% |
| Tl–Br | 3.318 | 1 | 0.0044 | 0.0113 | 0.0217 | 0.0323 | 0.0482 | 0.0642 | 51% |
| Tl–Br | 3.331 | 1 | 0.0042 | 0.0099 | 0.0187 | 0.0278 | 0.0415 | 0.0552 | 52% |
| Tl–Br | 3.344 | 1 | 0.0059 | 0.0168 | 0.0326 | 0.0486 | 0.0728 | 0.0969 | 52% |
| Tl–Br | 3.346 | 1 | 0.0043 | 0.0103 | 0.0195 | 0.0290 | 0.0433 | 0.0576 | 49% |
| Tl–Br | 3.357 | 1 | 0.0049 | 0.0127 | 0.0244 | 0.0363 | 0.0543 | 0.0723 | 43% |
| Tl–Br | 3.362 | 1 | 0.0048 | 0.0118 | 0.0226 | 0.0336 | 0.0502 | 0.0669 | 51% |
| Tl–Br | 3.362 | 1 | 0.0048 | 0.0122 | 0.0233 | 0.0346 | 0.0517 | 0.0689 | 42% |
| Tl–Br | 3.365 | 1 | 0.0047 | 0.0118 | 0.0226 | 0.0336 | 0.0503 | 0.0669 | 47% |
| Tl–Br | 3.366 | 1 | 0.0052 | 0.0138 | 0.0265 | 0.0395 | 0.0590 | 0.0786 | 40% |
| Tl–Br | 3.374 | 1 | 0.0061 | 0.0174 | 0.0338 | 0.0504 | 0.0754 | 0.1004 | 38% |
| Tl–Br | 3.380 | 1 | 0.0049 | 0.0126 | 0.0242 | 0.0361 | 0.0539 | 0.0718 | 43% |
| Tl–Br | 3.380 | 1 | 0.0062 | 0.0181 | 0.0351 | 0.0524 | 0.0784 | 0.1044 | 46% |
| Tl–Br | 3.389 | 1 | 0.0053 | 0.0144 | 0.0277 | 0.0413 | 0.0618 | 0.0823 | 38% |
| Tl–Br | 3.396 | 1 | 0.0050 | 0.0136 | 0.0262 | 0.0390 | 0.0583 | 0.0777 | 31% |
| Tl–Br | 3.397 | 1 | 0.0049 | 0.0127 | 0.0243 | 0.0362 | 0.0540 | 0.0720 | 37% |
| Tl–Br | 3.398 | 1 | 0.0050 | 0.0129 | 0.0247 | 0.0367 | 0.0549 | 0.0731 | 45% |
| Tl–Br | 3.400 | 1 | 0.0056 | 0.0158 | 0.0305 | 0.0454 | 0.0680 | 0.0905 | 42% |
| Tl–Br | 3.407 | 1 | 0.0066 | 0.0200 | 0.0389 | 0.0581 | 0.0870 | 0.1159 | 30% |
| Tl–Br | 3.410 | 1 | 0.0057 | 0.0161 | 0.0311 | 0.0463 | 0.0693 | 0.0923 | 40% |
| Tl–Br | 3.442 | 1 | 0.0050 | 0.0133 | 0.0256 | 0.0381 | 0.0570 | 0.0759 | 33% |
| Tl–Br | 3.444 | 1 | 0.0052 | 0.0137 | 0.0264 | 0.0394 | 0.0589 | 0.0784 | 38% |
| Tl–Br | 3.456 | 1 | 0.0047 | 0.0127 | 0.0244 | 0.0363 | 0.0543 | 0.0723 | 38% |
| Tl–Br | 3.462 | 1 | 0.0052 | 0.0149 | 0.0287 | 0.0428 | 0.0640 | 0.0853 | 29% |
| Tl–Br | 3.466 | 1 | 0.0054 | 0.0152 | 0.0293 | 0.0437 | 0.0653 | 0.0870 | 24% |
| Tl–Br | 3.475 | 1 | 0.0050 | 0.0139 | 0.0267 | 0.0398 | 0.0595 | 0.0792 | 28% |
| Tl–Br | 3.478 | 1 | 0.0048 | 0.0134 | 0.0258 | 0.0385 | 0.0575 | 0.0766 | 35% |
| Tl–Br | 3.484 | 1 | 0.0054 | 0.0149 | 0.0288 | 0.0428 | 0.0641 | 0.0853 | 34% |
| Tl–Br | 3.490 | 1 | 0.0058 | 0.0167 | 0.0324 | 0.0484 | 0.0724 | 0.0964 | 29% |
| Tl–Br | 3.503 | 1 | 0.0050 | 0.0143 | 0.0277 | 0.0412 | 0.0617 | 0.0822 | 29% |
| Tl–Br | 3.521 | 1 | 0.0053 | 0.0156 | 0.0302 | 0.0450 | 0.0673 | 0.0896 | 26% |
| Tl–Br | 3.530 | 1 | 0.0060 | 0.0173 | 0.0336 | 0.0502 | 0.0751 | 0.1000 | 26% |
| Tl–Br | 3.543 | 1 | 0.0076 | 0.0247 | 0.0484 | 0.0723 | 0.1083 | 0.1443 | 21% |
| Tl–Br | 3.551 | 1 | 0.0061 | 0.0174 | 0.0337 | 0.0503 | 0.0752 | 0.1002 | 31% |
| Tl–Br | 3.563 | 1 | 0.0064 | 0.0192 | 0.0373 | 0.0556 | 0.0832 | 0.1109 | 25% |
| Tl–Br | 3.568 | 1 | 0.0051 | 0.0145 | 0.0281 | 0.0418 | 0.0626 | 0.0833 | 26% |
| Tl–Br | 3.577 | 1 | 0.0054 | 0.0157 | 0.0304 | 0.0453 | 0.0677 | 0.0902 | 24% |
| Tl–Br | 3.605 | 1 | 0.0084 | 0.0286 | 0.0561 | 0.0839 | 0.1256 | 0.1674 | 15% |
| Tl–Tl | 3.480 | 1 | 0.0033 | 0.0092 | 0.0178 | 0.0266 | 0.0398 | 0.0530 | 53% |
| Tl–Tl | 3.745 | 1 | 0.0043 | 0.0135 | 0.0264 | 0.0395 | 0.0591 | 0.0788 | 38% |
| Tl–Tl | 3.979 | 1 | 0.0047 | 0.0153 | 0.0300 | 0.0448 | 0.0671 | 0.0894 | 47% |
| Tl–Tl | 4.027 | 1 | 0.0048 | 0.0160 | 0.0315 | 0.0470 | 0.0704 | 0.0939 | 42% |
| Tl–Tl | 4.038 | 1 | 0.0054 | 0.0189 | 0.0372 | 0.0556 | 0.0833 | 0.1110 | 37% |
| Tl–Tl | 4.106 | 1 | 0.0048 | 0.0162 | 0.0317 | 0.0474 | 0.0711 | 0.0947 | 39% |
| Tl–Tl | 4.115 | 1 | 0.0054 | 0.0188 | 0.0370 | 0.0553 | 0.0828 | 0.1104 | 37% |
| Tl–Tl | 4.194 | 1 | 0.0048 | 0.0161 | 0.0317 | 0.0473 | 0.0709 | 0.0945 | 34% |
| Tl–Tl | 4.197 | 1 | 0.0049 | 0.0165 | 0.0325 | 0.0486 | 0.0728 | 0.0970 | 36% |

Where a shell is narrow, a measurement sees its thermal σ² and the static variance of its lengths added together. By kind, and split at any gap of over 0.2 Å, these are:

| Pair | Contacts in the primitive cell | Mean length (Å) | Static variance (Å²) | Thermal σ² at 20 K (Å²) | At 300 K | Range of lengths (Å) | Range of σ² at 300 K |
| --- | --- | --- | --- | --- | --- | --- | --- |
| Sc–Cl | 2 | 2.439 | 0.0003 | 0.0029 | 0.0052 | 2.423 to 2.455 | 0.0049 to 0.0056 |
| Tl–Cl from 3.12 Å | 7 | 3.261 | 0.0052 | 0.0064 | 0.0399 | 3.119 to 3.349 | 0.0250 to 0.0502 |
| Tl–Cl from 4.04 Å | 1 | 4.044 | 0.0000 | 0.0080 | 0.0726 | 4.044 to 4.044 | 0.0726 to 0.0726 |
| Sc–Br | 4 | 2.668 | 0.0014 | 0.0029 | 0.0075 | 2.631 to 2.719 | 0.0065 to 0.0092 |
| Fe–Br | 6 | 2.555 | 0.0025 | 0.0031 | 0.0099 | 2.480 to 2.622 | 0.0065 to 0.0134 |
| Tl–Br | 53 | 3.376 | 0.0144 | 0.0051 | 0.0395 | 3.130 to 3.605 | 0.0203 to 0.0839 |
| Tl–Tl from 3.48 Å | 1 | 3.480 | 0.0000 | 0.0033 | 0.0266 | 3.480 to 3.480 | 0.0266 to 0.0266 |
| Tl–Tl from 3.75 Å | 1 | 3.745 | 0.0000 | 0.0043 | 0.0395 | 3.745 to 3.745 | 0.0395 to 0.0395 |
| Tl–Tl from 3.98 Å | 7 | 4.094 | 0.0060 | 0.0050 | 0.0494 | 3.979 to 4.197 | 0.0448 to 0.0556 |

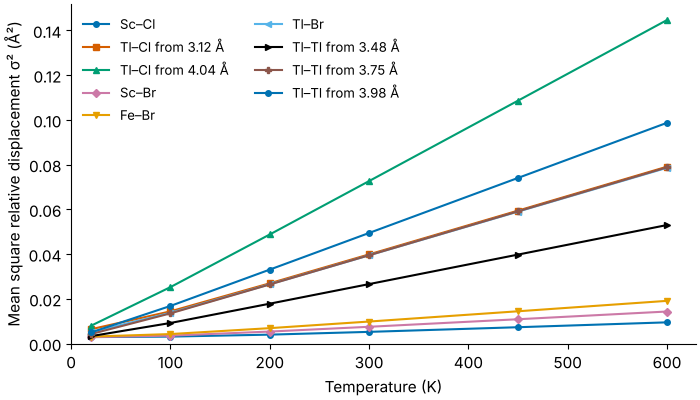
The mean σ² of each kind of near contact in S1031. A stiff bond has a small value that rises slowly.

#### Pair distribution

Every pair within 13.5 Å adds a Gaussian of variance σ² at its distance. With ρᵢⱼ(r) the pairs of two elements per Å and per atom, each counted from both of its atoms, ρ the atoms per Å³ and w an element's weight, G(r) = Σ wᵢ·wⱼ·ρᵢⱼ(r)/(⟨w⟩²·r) − 4πr·ρ. Here ρ = 1/30.267. For X-rays w is taken as the atomic number, and for neutrons it is the natural element's scattering length in pymatgen's table. At 300 K, in 1/Å²:

| r (Å) | X-rays | neutrons |
| --- | --- | --- |
| 1.20 | −0.50 | −0.50 |
| 1.30 | −0.54 | −0.54 |
| 1.40 | −0.58 | −0.58 |
| 1.50 | −0.62 | −0.62 |
| 1.60 | −0.66 | −0.66 |
| 1.70 | −0.71 | −0.71 |
| 1.80 | −0.75 | −0.75 |
| 1.90 | −0.79 | −0.79 |
| 2.00 | −0.83 | −0.83 |
| 2.10 | −0.87 | −0.87 |
| 2.20 | −0.91 | −0.91 |
| 2.30 | −0.93 | −0.80 |
| 2.40 | −0.83 | −0.09 |
| 2.50 | −0.69 | 0.25 |
| 2.60 | −0.69 | 0.16 |
| 2.70 | −0.84 | −0.21 |
| 2.80 | −0.96 | −0.74 |
| 2.90 | −0.80 | −0.79 |
| 3.00 | −0.27 | −0.36 |
| 3.10 | 0.53 | 0.31 |
| 3.20 | 1.32 | 0.96 |
| 3.30 | 1.84 | 1.42 |
| 3.40 | 2.01 | 1.71 |
| 3.50 | 1.85 | 1.78 |
| 3.60 | 1.37 | 1.50 |
| 3.70 | 0.74 | 0.91 |
| 3.80 | 0.27 | 0.36 |
| 3.90 | 0.10 | 0.11 |
| 4.00 | 0.10 | 0.10 |
| 4.10 | 0.07 | 0.08 |
| 4.20 | −0.10 | −0.08 |
| 4.30 | −0.34 | −0.35 |
| 4.40 | −0.52 | −0.57 |
| 4.50 | −0.61 | −0.70 |
| 4.60 | −0.64 | −0.75 |
| 4.70 | −0.67 | −0.82 |
| 4.80 | −0.71 | −0.91 |
| 4.90 | −0.71 | −0.96 |
| 5.00 | −0.61 | −0.87 |
| 5.10 | −0.44 | −0.68 |
| 5.20 | −0.31 | −0.54 |
| 5.30 | −0.22 | −0.46 |
| 5.40 | −0.15 | −0.32 |
| 5.50 | −0.07 | −0.16 |
| 5.60 | 0.00 | −0.01 |
| 5.70 | 0.07 | 0.13 |
| 5.80 | 0.17 | 0.29 |
| 5.90 | 0.33 | 0.49 |
| 6.00 | 0.52 | 0.70 |
| 6.10 | 0.72 | 0.87 |
| 6.20 | 0.87 | 0.94 |
| 6.30 | 0.92 | 0.89 |
| 6.40 | 0.89 | 0.75 |
| 6.50 | 0.79 | 0.58 |
| 6.60 | 0.62 | 0.40 |
| 6.70 | 0.40 | 0.23 |
| 6.80 | 0.15 | 0.07 |
| 6.90 | −0.07 | −0.04 |
| 7.00 | −0.24 | −0.10 |
| 7.10 | −0.37 | −0.16 |
| 7.20 | −0.48 | −0.23 |
| 7.30 | −0.58 | −0.34 |
| 7.40 | −0.69 | −0.45 |
| 7.50 | −0.77 | −0.53 |
| 7.60 | −0.83 | −0.56 |
| 7.70 | −0.85 | −0.55 |
| 7.80 | −0.84 | −0.55 |
| 7.90 | −0.80 | −0.57 |
| 8.00 | −0.71 | −0.58 |

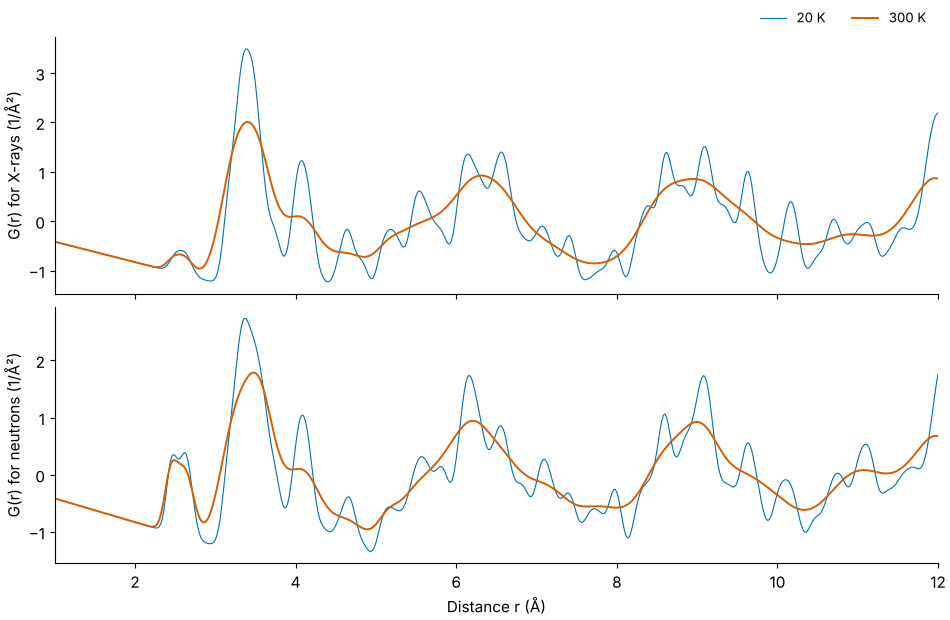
The reduced pair distribution function of S1031 at 20 and 300 K, weighted for X-rays and for neutrons. The peaks' widths come from harmonic vibration alone, with no instrument's blur.

#### Kinetic energies and isotopes

An atom's kinetic energy K is half of its share of every mode's energy, and its mean force constant is its mass times its mean square angular frequency. K exceeds the classical 3kT/2 by an amount that, when hot, goes as the force constant over the mass, so among one element's sites the stiffest draws the heavy isotopes most. Modes too soft to count elsewhere are given their classical energy here. For a nominal isotope one unit heavier than the element's mean mass m, whether or not it has one, ln β = (K/kT − 3/2)/(m + 1), to first order in the mass. For the first site below at 300 K that is (40.747/25.852 − 1.5)/(35.45 + 1) = 2.09×10⁻³. Between two phases at equilibrium the difference of their 1000 ln β is the vibrational part of the fractionation, per thousand. In the heaviest elements the nucleus's size matters more.

| Element | Atoms | Nearest neighbour (Å) | K at 20 K (meV) | K at 300 K | K at 600 K | Force constant (N/m) | 1000 ln β at 300 K | At 600 K |
| --- | --- | --- | --- | --- | --- | --- | --- | --- |
| Cl | 1 | 2.455 | 13.700 | 40.747 | 78.555 | 56 | 2.09 | 0.53 |
| Cl | 1 | 2.423 | 14.861 | 41.064 | 78.719 | 66 | 2.43 | 0.62 |
| Sc | 1 | 2.423 | 20.701 | 42.874 | 79.648 | 150 | 3.45 | 0.88 |
| Fe | 1 | 2.480 | 15.488 | 41.035 | 78.697 | 101 | 1.54 | 0.39 |
| Br | 1 | 2.633 | 8.594 | 39.545 | 77.942 | 49 | 0.37 | 0.09 |
| Br | 1 | 2.480 | 10.049 | 39.796 | 78.068 | 65 | 0.49 | 0.12 |
| Br | 1 | 3.173 | 6.996 | 39.220 | 77.778 | 28 | 0.21 | 0.05 |
| Br | 1 | 2.622 | 9.182 | 39.571 | 77.954 | 51 | 0.38 | 0.10 |
| Br | 1 | 2.719 | 8.634 | 39.504 | 77.921 | 46 | 0.35 | 0.09 |
| Br | 1 | 2.613 | 8.544 | 39.475 | 77.906 | 44 | 0.33 | 0.08 |
| Br | 1 | 2.521 | 8.608 | 39.524 | 77.931 | 48 | 0.36 | 0.09 |
| Br | 1 | 2.631 | 8.907 | 39.619 | 77.979 | 54 | 0.40 | 0.10 |
| Br | 1 | 2.551 | 8.837 | 39.562 | 77.950 | 50 | 0.37 | 0.09 |
| Br | 1 | 2.691 | 9.359 | 39.632 | 77.985 | 54 | 0.41 | 0.10 |
| Br | 1 | 2.544 | 9.330 | 39.640 | 77.989 | 55 | 0.41 | 0.10 |
| Br | 1 | 3.188 | 6.977 | 39.215 | 77.775 | 28 | 0.21 | 0.05 |
| Tl | 1 | 3.130 | 4.459 | 38.942 | 77.638 | 27 | 0.03 | 0.01 |
| Tl | 1 | 3.139 | 4.445 | 38.941 | 77.637 | 26 | 0.03 | 0.01 |
| Tl | 1 | 3.235 | 4.163 | 38.911 | 77.622 | 22 | 0.03 | 0.01 |
| Tl | 1 | 3.200 | 4.234 | 38.917 | 77.626 | 23 | 0.03 | 0.01 |
| Tl | 1 | 3.119 | 4.484 | 38.942 | 77.638 | 27 | 0.03 | 0.01 |
| Tl | 1 | 3.270 | 4.036 | 38.898 | 77.616 | 20 | 0.02 | 0.01 |
| Tl | 1 | 3.144 | 4.417 | 38.936 | 77.635 | 26 | 0.03 | 0.01 |
| Tl | 1 | 3.272 | 4.031 | 38.898 | 77.616 | 19 | 0.02 | 0.01 |

### Limits

As a test, six supercells were drawn from the harmonic phonons' own distribution of displacements, with zero-point motion. This is the rms force that the harmonic constants miss in them, as a share of the whole, at the first of 100, 300 and 600 K where it passes 40%. A large share need not shift an element's mean frequency much.

| T (K) | All atoms of S1031 | Cl | Sc | Fe | Br | Tl |
| --- | --- | --- | --- | --- | --- | --- |
| 300 | 38% | 35% | 30% | 36% | 36% | 47% |
| 600 | 54% | 44% | 41% | 48% | 53% | 64% |

The motion is harmonic, so the peaks are symmetric. These values have no error bar of their own. With the force constants interpolated between the supercell's own wave vectors, S1031 has imaginary modes down to 0.10i THz, which are left out of any sum that meets them. At q = (−1/11, −1/11, −1/11) in the conventional cell's reciprocal axes, interpolation gives 0.10i THz, and a supercell that holds that wave vector gives 0.18 THz. So that mode is an artefact of the interpolation. The potential has no spins, so magnetic order, its heat capacity and its coupling to the lattice are left out. In S1031 54% of the rms force at 600 K isn't harmonic, so its values at that temperature and above are rough. For Tl in S1031 47% of the rms force isn't harmonic at 300 K, so that element's motion is rough from there. No separate long-range electric term is added to the phonons, so the splitting of longitudinal from transverse optical modes is missing at Γ and rough near it. The Tl–Br shell has no clear end, as the next distance after 3.605 Å is 3.824 Å.
